# Simulated properties of Er3Al4O4F13, polymorph F2

The nominal charges in Er3Al4O4F13 are Er +3, Al +3, O -2 and F -1. A structure search gave the polymorphs and their orderings their names. “The learned potential” is the interatomic potential of that search. Our DFT code, like VASP, is a plane-wave DFT code. r²SCAN+EpsX is a hybrid whose share of exact exchange is set by the crystal's calculated ε∞. These logs supplement a report on the compound, whose other calculations supply the inputs that aren't derived here.

F2-1, one ordering of polymorph F2, as relaxed in r²SCAN+rVV10 with no U, in fractional coordinates:
P1; a 4.829, b 7.212, c 8.220, α 95.8, β 106.1, γ 92.1
Er 0.386 0.350 0.429
Er 0.346 0.815 0.832
Er 0.268 0.847 0.372
Al 0.664 0.478 0.145
Al 0.874 0.097 0.637
Al 0.052 0.119 0.042
Al 0.762 0.456 0.852
O 0.495 0.554 0.937
O 0.708 0.314 0.664
O 0.103 0.066 0.839
O 0.898 0.347 0.037
F 0.558 0.945 0.651
F 0.928 0.659 0.814
F 0.349 0.620 0.567
F 0.267 0.896 0.099
F 0.614 0.076 0.409
F 0.849 0.419 0.357
F 0.076 0.110 0.269
F 0.878 0.701 0.217
F 0.414 0.589 0.266
F 0.994 0.872 0.548
F 0.721 0.978 0.994
F 0.155 0.205 0.570
F 0.418 0.267 0.144
Er has 7 or 8 O/F at 2.13–2.47 Å (uncounted ones from 2.51); Al has 4 or 6 O/F at 1.71–1.97 Å.
By those neighbours, the Er polyhedra share corners and edges with one another and form sheets; the Al polyhedra share corners and edges with one another and form chains. All the bonds between cations and anions together form a three-dimensional network.

A calculation below may use another cell or other axes, or relax the structure again.

## Magnetism of Er3Al4O4F13, polymorph F2

These runs look for the magnetic ground state. They fix a Hubbard U, try several fillings of the open shells, and go on to compare spin orders where there are any to compare.

Starting structure, polymorph F2 (state F2-1), as r²SCAN+rVV10 relaxed it
atoms  volume (Å³ an atom)
24     11.373

Our DFT code, linear response in r²SCAN+U, polymorph F2, in a first state, with U in = Er 4.0 eV, cell repeated 2×1×1
Crystal: 48 atoms, lattice volume = 545.884 Å³
Er (atom 21 and its equivalents): n₀ = 10.9940, χ₀ = -0.0097 eV⁻¹, χ = -0.0095 eV⁻¹, U = 1.898 eV
Er (atom 22 and its equivalents): n₀ = 10.9919, χ₀ = -0.0100 eV⁻¹, χ = -0.0098 eV⁻¹, U = 1.573 eV
Er (atom 23 and its equivalents): n₀ = 10.9908, χ₀ = -0.0091 eV⁻¹, χ = -0.0089 eV⁻¹, U = 2.659 eV

Mean energy of the shell's filled levels (eV), polymorph F2, and the U at which r²SCAN+U meets HSE06: U in + (HSE06 − at U in) / (at U in + 1 − at U in)
element  measured from                      HSE06  at U in  at U in + 1  U (eV)
Er       the mean of the filled F p levels  0.371  -0.244   -0.789       2.87

Our DFT code, linear response in r²SCAN+U, polymorph F2, in the lowest state of the search below, with U in = Er 2.87 eV, cell repeated 2×1×1
Crystal: 48 atoms, lattice volume = 545.884 Å³
Er (atom 21 and its equivalents): n₀ = 10.9974, χ₀ = -0.0115 eV⁻¹, χ = -0.0114 eV⁻¹, U = 1.030 eV
Er (atom 22 and its equivalents): n₀ = 10.9955, χ₀ = -0.0120 eV⁻¹, χ = -0.0119 eV⁻¹, U = 0.775 eV
Er (atom 23 and its equivalents): n₀ = 10.9938, χ₀ = -0.0108 eV⁻¹, χ = -0.0106 eV⁻¹, U = 1.563 eV

Mean energy of the shell's filled levels (eV), polymorph F2, and the U at which r²SCAN+U meets HSE06: U in + (HSE06 − at U in) / (at U in + 1 − at U in)
element  measured from                      HSE06  at U in  at U in + 1  U (eV)
Er       the mean of the filled F p levels  0.371  0.38     -0.173       2.89

U by element, polymorph F2. The U used comes from the state before the last search, as the mean over that element's sites, and the last column is how far it moves when recalculated in that search's lowest state
element  U used (eV)  from              change (eV)
Er       2.87         matched to HSE06  0.02

Occupation-matrix control in r²SCAN+U, polymorph F2, Er with 11 electrons: 63 of 63 starts converged, and the lowest 62 end within 1 meV an ion of each other.

above lowest (eV an ion)  gap (eV)  moments (μB)
0.0000                    3.80      Er |m| 2.96 to 2.96

The routes to the ground state at that U, polymorph F2. Each is named for its start, which the run is free to leave. The fillings tried have the nominal charge's count of electrons, or one within an electron of it. Where none of them beat the state that the search began with, an element's lowest filling is that state's
route                          E (eV)         gap (eV)  moments (μB)
lowest of all                  -51306.40431   3.803     Er +2.96,+2.96,+2.96
each element's lowest filling  -51306.4043    3.806     Er +2.96,+2.96,+2.96
Our code's search              -51306.40431   3.803     Er +2.96,+2.96,+2.96
U-ramping                      not converged            none

The state that goes on, after relaxation of the cell and atoms in r²SCAN+U+D4, polymorph F2
state      atoms  volume (Å³ an atom)  space group  E (eV)        gap (eV)  moments (μB)
filling 1  24     11.585               P1           -51307.90742  3.608     Er +2.96,+2.96,+2.96

The primitive cell to which the supercells and wavevectors below refer, and its spins, polymorph F2
a =   4.8584   0.0122  -0.0194  (Å; length 4.858)
b =  -0.2662   7.2657   0.0010  (Å; length 7.271)
c =  -2.2665  -0.9178   7.8850  (Å; length 8.255)
element  fractional position   moment (μB)
Er       0.3857 0.3514 0.4286  +2.96
Er       0.3458 0.8154 0.8332  +2.96
Er       0.2677 0.8484 0.3723  +2.96

Collinear spin orders in r²SCAN+U, polymorph F2, with the occupation matrices held (which in tests changed such energies by up to about a third): the lowest 14 of 38, each against parallel spins in its own supercell (rows of the matrix on the primitive cell)
supercell    spins         above parallel (meV a primitive cell)  gap (eV)
200/010/001  uuuddd        -0.003                                 3.62
400/010/001  uuuuuuuuuddd  -0.002                                 3.62
110/020/001  uddduu        0.002                                  3.62
103/011/004  uuuuuddduddd  0.005                                  3.62
100/010/004  uuuuuuuuuddd  0.006                                  3.61
100/020/001  uddduu        0.006                                  3.62
101/010/002  ududud        0.008                                  3.62
101/010/002  uuuddd        0.009                                  3.62
103/011/004  uuududududdd  0.013                                  3.62
100/010/002  uuuddd        0.013                                  3.61
100/011/002  uudddu        0.013                                  3.62
101/011/002  uudddu        0.014                                  3.62
101/011/002  uddduu        0.014                                  3.62
100/020/001  uuuddd        0.016                                  3.62

The order that is called the lowest from here on, polymorph F2
uuu in 100/010/001
It lies 0.003 meV a primitive cell above uuuddd in 200/010/001, and is taken because a near-tie goes to the earlier supercell in a fixed list, and to parallel spins.

Heisenberg fit, E = −Σ J s·s′ over pairs of unit spins within 7.0 Å, polymorph F2: 38 orders, rms energy 0.024 meV, rms miss of an order that is left out 0.005 meV
pair   distance (Å)  pairs a cell  J (meV)         error (meV)
Er–Er  3.65–3.65     1             0.009           0.001
Er–Er  3.73–3.75     2             0.004           0.001
Er–Er  4.55–4.55     2             0.003           0.001
Er–Er  4.86–4.86     3             -0.000          0.000
Er–Er  5.34–5.34     1             not determined
Er–Er  5.41–5.41     1             not determined
Er–Er  5.58–5.58     1             not determined
Er–Er  5.66–5.66     1             not determined
Er–Er  5.68–5.68     1             not determined
Er–Er  5.81–5.81     1             not determined
Er–Er  5.91–5.91     1             not determined
Er–Er  6.20–6.20     1             not determined
Er–Er  6.32–6.32     1             not determined
Er–Er  6.56–6.58     2             not determined
Er–Er  6.65–6.65     1             not determined
Er–Er  6.77–6.77     1             not determined

Our DFT code, HSE06, polymorph F2, the lowest order, run in supercell 100/010/001
Crystal: 24 atoms, lattice volume = 278.048 Å³
Magnetization: 9.0000 μB (101.0000 up, 92.0000 down)
Absolute magnetization: 9.0453 μB (∫|ρ↑−ρ↓|, with the PAW one-centre terms)
E sigma→0 (E₀):  -51230.125247 eV

Our DFT code, HSE06, polymorph F2, a rival (udu in 100/010/001), run in supercell 100/010/001
Crystal: 24 atoms, lattice volume = 278.048 Å³
Magnetization: 3.0000 μB (98.0000 up, 95.0000 down)
Absolute magnetization: 9.0454 μB (∫|ρ↑−ρ↓|, with the PAW one-centre terms)
E sigma→0 (E₀):  -51230.125225 eV

That rival above the lowest order, polymorph F2. It is the closest among the orders that fit one supercell with the lowest, kept their moments before the hybrid and differ from it in the fitted pairs' alignments. The hybrid's difference is rounded to a hundredth of a meV
functional  meV a primitive cell
r²SCAN+U    0.020
HSE06       0.020
other orders that lie below that rival in r²SCAN+U and weren't run in HSE06: 17, the nearest within 0.002 meV of the lowest

No Monte Carlo for polymorph F2, as the fit doesn't determine the couplings: the orders' rms energy is under a tenth of a meV
range of the orders' energies, a spin, over k_B (K): 0.192

The lowest order after its own relaxation in r²SCAN+U+D4, polymorph F2
state         atoms  volume (Å³ an atom)  space group  E (eV)        gap (eV)  moments (μB)
lowest order  24     11.585               P1           -51307.90742  3.608     Er +2.96,+2.96,+2.96



Our DFT code, the run with spin–orbit coupling, polymorph F2. Fully relativistic potentials give this energy a zero of its own.
r²SCAN+U gives a shell that isn't half full too little orbital moment, in an f shell by several times, so its orbital and total moments here are unreliable
Magnetization: |M| = 8.8534 μB,  M = (+8.8534, +0.0001, -0.0003) μB
E sigma→0 (E₀):  -51239.242942 eV
--- Hubbard shell moments (per corrected site; Tr N in electrons; μ in μ_B) ---
  shell 0 (Er): Tr N=10.9970  μ_S=(+2.9019, +0.0000, +0.0000)  μ_L=(+0.9673, -0.0010, +0.0008)  μ=(+3.8692, -0.0009, +0.0008)
  shell 1 (Er): Tr N=10.9955  μ_S=(+2.9024, +0.0000, -0.0000)  μ_L=(+0.9668, +0.0012, -0.0010)  μ=(+3.8692, +0.0012, -0.0010)
  shell 2 (Er): Tr N=10.9937  μ_S=(+2.9035, +0.0000, -0.0001)  μ_L=(+0.9676, +0.0005, -0.0013)  μ=(+3.8711, +0.0005, -0.0013)

Our DFT code, high-frequency dielectric tensor by linear response in HSE06, polymorph F2, and the hybrid's share of exact exchange
  2.354   -0.035    0.008
 -0.035    2.450   -0.020
  0.008   -0.020    2.437
3 / trace = 3 / 7.242 = 0.414

On the structure relaxed in r2SCAN+EpsX+D4, polymorph F2 (24 atoms, P1, 11.31 Å³ an atom). The gaps are between the points of a coarse k-mesh, and so are upper limits
method and order              E (eV)        gap (eV)  net moment (μB)  moments (μB)
r2SCAN+EpsX+D4, lowest order  -51278.40667  10.245    9.0              Er +2.98,+2.98,+2.98
HSE06+D4, lowest order        -51233.23336  5.503     9.0              Er +2.96,+2.96,+2.96

The lowest order's own cell after that relaxation, and its moments over 0.3 μB, polymorph F2
a =   4.8024   0.0163  -0.0224  (Å; length 4.803)
b =  -0.2569   7.2283  -0.0034  (Å; length 7.233)
c =  -2.2463  -0.9201   7.8293  (Å; length 8.197)
element  fractional position   moment (μB)
Er       0.3838 0.3522 0.4282  +2.98
Er       0.3462 0.8147 0.8331  +2.98
Er       0.2668 0.8495 0.3720  +2.98

### Limits

An order is the lowest only among the collinear ones that were tried, and on the one state of the open shells that they started from. Any temperature is for classical spins with fitted couplings. For an open f shell that isn't half filled, those leave out the shell's large anisotropy, and the temperature is no prediction.

## Charges and bonding of Er3Al4O4F13 in polymorph F2

Values are for ordering F2-1 (P1) alone. It stands for 100% of this polymorph's weight at 300 K, which includes any orderings that have no DFT of their own.

Bader's analysis divides space at the surfaces across which the electron density has no gradient, so that each nucleus has a basin. The basins were found in the density of all electrons, rebuilt from the projector-augmented waves, with the weights of Yu and Trinkle in critic2. The smooth valence density was then added up in them, since a grid can't resolve the cusps at the nuclei.

The cell has 24 atoms, and these vectors in Å, which fix the axes x, y and z and all fractional coordinates: a₁ = (4.8286, 0.0041, -0.0195); a₂ = (-0.2765, 7.2068, -0.0030); a₃ = (-2.2514, -0.9110, 7.8527). The 4f electrons of Er are kept in the core, so their levels, moments and transitions are left out. The density is that of r²SCAN+rVV10 in VASP at 600 eV, on a 5×3×3 mesh of k-points, and is tabulated on a grid of 90×128×144 points.

```
       N       E                     dE             d eps       ncg     rms          rms(c)
DAV:   1    -0.282949076111E+03   -0.28295E+03   -0.51125E+00  8584   0.200E+01    0.384E+00
DAV:   2    -0.282852048678E+03    0.97027E-01   -0.60943E-01  8664   0.727E+00    0.256E+00
DAV:   3    -0.282849049508E+03    0.29992E-02   -0.21094E-01  9000   0.313E+00    0.170E+00
DAV:   4    -0.282846776918E+03    0.22726E-02   -0.65728E-02  8640   0.218E+00    0.771E-01
DAV:   5    -0.282844509219E+03    0.22677E-02   -0.84649E-03  8720   0.684E-01    0.279E-01
DAV:   6    -0.282844423228E+03    0.85992E-04   -0.32009E-03  8760   0.421E-01    0.122E-01
DAV:   7    -0.282844395658E+03    0.27569E-04   -0.36834E-04  8568   0.141E-01    0.536E-02
DAV:   8    -0.282844387645E+03    0.80136E-05   -0.16469E-05  4472   0.573E-02    0.309E-02
DAV:   9    -0.282844386065E+03    0.15791E-05   -0.23614E-05  4792   0.527E-02
   1 F= -.28284439E+03 E0= -.28284439E+03  d E =-.937863E-33
```

This is critic2's table, with the atoms in order of atomic number. Volumes are in bohr³, each of 0.14818 Å³. The last column has the valence electrons in each basin, and the columns cp, ncp and mult, which label the sites, aren't used. Nor are Pop and Lap, the sums of the whole density and its Laplacian, which the cusps spoil.

```
* Integrated atomic properties
# Integrable properties 1 to 4
# Id   cp   ncp   Name  Z   mult     Volume            Pop             Lap          electrons
  1    1    1      O    8   --   1.10760939E+02  9.61005900E+00  3.35452137E-02  7.56198317E+00
  2    2    2      O    8   --   1.03036093E+02  9.58800867E+00  2.19508645E-01  7.54387879E+00
  3    3    3      O    8   --   9.83259721E+01  9.57800755E+00 -5.24539826E-01  7.54690202E+00
  4    4    4      O    8   --   1.03611126E+02  9.66413496E+00  8.41118528E-02  7.64566392E+00
  5    5    5      F    9   --   7.75596359E+01  9.87202995E+00  2.09766769E-01  7.82380258E+00
  6    6    6      F    9   --   9.76251407E+01  9.83980628E+00 -6.25479830E-01  7.84443018E+00
  7    7    7      F    9   --   9.01700546E+01  9.77198118E+00 -1.30473807E-03  7.77965071E+00
  8    8    8      F    9   --   8.32351051E+01  9.82633283E+00 -1.95675596E+00  7.81627123E+00
  9    9    9      F    9   --   7.79463115E+01  9.82920805E+00 -2.34429504E-01  7.80383098E+00
  10   10   10     F    9   --   8.71082855E+01  9.82099188E+00  2.19709358E+00  7.84127482E+00
  11   11   11     F    9   --   7.35626201E+01  9.87531724E+00  9.02238445E-01  7.80435635E+00
  12   12   12     F    9   --   8.79808831E+01  9.83749825E+00 -9.18081424E-02  7.81381348E+00
  13   13   13     F    9   --   8.12346540E+01  9.81072020E+00 -2.48715051E-01  7.81040134E+00
  14   14   14     F    9   --   8.46445208E+01  9.81829738E+00 -2.00016256E-01  7.82052623E+00
  15   15   15     F    9   --   8.75265422E+01  9.88740362E+00  9.94317612E-02  7.81931505E+00
  16   16   16     F    9   --   8.27461891E+01  9.90011349E+00  7.02924717E-02  7.82245153E+00
  17   17   17     F    9   --   7.99315791E+01  9.88572043E+00 -3.89859299E+00  7.86369759E+00
  18   18   18     Al   13  --   2.16784728E+01  1.05727704E+01  2.98677419E-01  4.53010315E-01
  19   19   19     Al   13  --   2.12054985E+01  1.02777682E+01 -1.28308204E-01  4.55479832E-01
  20   20   20     Al   13  --   2.15772180E+01  1.04275630E+01 -1.68850594E-01  4.51528592E-01
  21   21   21     Al   13  --   2.52425126E+01  1.03110920E+01 -6.88274834E-02  5.10677868E-01
  22   22   22     Er   68  --   8.07134874E+01  6.79049607E+01  1.39002508E+00  6.73821361E+00
  23   23   23     Er   68  --   8.26915819E+01  6.41532889E+01  2.07513681E+00  6.73700379E+00
  24   24   24     Er   68  --   8.17914355E+01  6.30086662E+01  5.67800548E-01  6.69183669E+00
------------------------------------------------------------------------------------------------
  Sum                            1.84190586E+03  4.03071740E+02 -1.83523197E-11  1.54000001E+02
```

critic2 took 5.1 s, reading the grids included, with 16 threads (Intel(R) Xeon(R) Processor @ 2.80GHz).

The basins hold 154.000 of the cell's 154 valence electrons, and fill 272.94 of its 272.94 Å³. An atom's charge is the valence count that the calculation gives it, less the electrons N in its basin. Its radius is that of a sphere of the basin's volume.

| Site | Atoms | Fractional position | Valence | N | Charge (e) | Volume (Å³) | Radius (Å) |
| --- | --- | --- | --- | --- | --- | --- | --- |
| Er1 | 1 | 0.386 0.350 0.429 | 9 | 6.738 | +2.262 | 11.96 | 1.42 |
| Er2 | 1 | 0.346 0.815 0.832 | 9 | 6.737 | +2.263 | 12.25 | 1.43 |
| Er3 | 1 | 0.268 0.847 0.372 | 9 | 6.692 | +2.308 | 12.12 | 1.42 |
| Al1 | 1 | 0.664 0.478 0.145 | 3 | 0.453 | +2.547 | 3.21 | 0.92 |
| Al2 | 1 | 0.874 0.097 0.637 | 3 | 0.456 | +2.545 | 3.14 | 0.91 |
| Al3 | 1 | 0.052 0.119 0.042 | 3 | 0.452 | +2.548 | 3.20 | 0.91 |
| Al4 | 1 | 0.762 0.456 0.852 | 3 | 0.511 | +2.489 | 3.74 | 0.96 |
| O1 | 1 | 0.495 0.554 0.937 | 6 | 7.562 | -1.562 | 16.41 | 1.58 |
| O2 | 1 | 0.708 0.314 0.664 | 6 | 7.544 | -1.544 | 15.27 | 1.54 |
| O3 | 1 | 0.103 0.066 0.839 | 6 | 7.547 | -1.547 | 14.57 | 1.52 |
| O4 | 1 | 0.898 0.347 0.037 | 6 | 7.646 | -1.646 | 15.35 | 1.54 |
| F1 | 1 | 0.558 0.945 0.651 | 7 | 7.824 | -0.824 | 11.49 | 1.40 |
| F2 | 1 | 0.928 0.659 0.814 | 7 | 7.844 | -0.844 | 14.47 | 1.51 |
| F3 | 1 | 0.349 0.620 0.567 | 7 | 7.780 | -0.780 | 13.36 | 1.47 |
| F4 | 1 | 0.267 0.896 0.099 | 7 | 7.816 | -0.816 | 12.33 | 1.43 |
| F5 | 1 | 0.614 0.076 0.409 | 7 | 7.804 | -0.804 | 11.55 | 1.40 |
| F6 | 1 | 0.849 0.419 0.357 | 7 | 7.841 | -0.841 | 12.91 | 1.46 |
| F7 | 1 | 0.076 0.110 0.269 | 7 | 7.804 | -0.804 | 10.90 | 1.38 |
| F8 | 1 | 0.878 0.701 0.217 | 7 | 7.814 | -0.814 | 13.04 | 1.46 |
| F9 | 1 | 0.414 0.589 0.266 | 7 | 7.810 | -0.810 | 12.04 | 1.42 |
| F10 | 1 | 0.994 0.872 0.548 | 7 | 7.821 | -0.821 | 12.54 | 1.44 |
| F11 | 1 | 0.721 0.978 0.994 | 7 | 7.819 | -0.819 | 12.97 | 1.46 |
| F12 | 1 | 0.155 0.205 0.570 | 7 | 7.822 | -0.822 | 12.26 | 1.43 |
| F13 | 1 | 0.418 0.267 0.144 | 7 | 7.864 | -0.864 | 11.84 | 1.41 |

For an error bar the charges were found again in r²SCAN with lighter settings: 500 eV, a 2×2×2 mesh, a grid of 72×100×120 points and no rVV10.

```
* Integrated atomic properties
# Integrable properties 1 to 4
# Id   cp   ncp   Name  Z   mult     Volume            Pop             Lap          electrons
  1    1    1      O    8   --   1.10800709E+02  9.54841076E+00  4.49755539E-01  7.56170305E+00
  2    2    2      O    8   --   1.03019446E+02  9.56716767E+00  1.66750908E-01  7.54292725E+00
  3    3    3      O    8   --   9.83849541E+01  9.54298610E+00 -1.82982725E+00  7.54666352E+00
  4    4    4      O    8   --   1.03500807E+02  9.63688430E+00 -4.57451927E-01  7.64360698E+00
  5    5    5      F    9   --   7.74457649E+01  9.82274904E+00 -2.07850473E-02  7.82347132E+00
  6    6    6      F    9   --   9.74174613E+01  9.94279454E+00 -8.81828102E-02  7.84271711E+00
  7    7    7      F    9   --   9.00605941E+01  1.00851030E+01  3.41425836E-01  7.77934358E+00
  8    8    8      F    9   --   8.32814738E+01  9.80599738E+00 -1.22940803E+00  7.81720363E+00
  9    9    9      F    9   --   7.79266006E+01  9.79973096E+00  6.19278556E-02  7.80463306E+00
  10   10   10     F    9   --   8.70363232E+01  9.97509518E+00 -1.37334462E+00  7.84047604E+00
  11   11   11     F    9   --   7.35752525E+01  9.82511463E+00 -8.59556200E-02  7.80539538E+00
  12   12   12     F    9   --   8.77262529E+01  1.00425058E+01 -1.89939737E-01  7.81232044E+00
  13   13   13     F    9   --   8.10915635E+01  1.00301645E+01 -5.76480642E-01  7.81024973E+00
  14   14   14     F    9   --   8.46681973E+01  9.82908170E+00  2.38851333E-01  7.82075453E+00
  15   15   15     F    9   --   8.74045978E+01  9.84829288E+00 -1.35073352E-01  7.81855781E+00
  16   16   16     F    9   --   8.26175222E+01  9.78519386E+00 -9.50874563E-02  7.82155450E+00
  17   17   17     F    9   --   7.97954771E+01  9.86142901E+00 -1.19018504E-01  7.86230705E+00
  18   18   18     Al   13  --   2.18607442E+01  1.02746918E+01  1.02745490E-01  4.55901990E-01
  19   19   19     Al   13  --   2.13021492E+01  1.02464423E+01  2.47688005E-01  4.57267755E-01
  20   20   20     Al   13  --   2.17217856E+01  1.08853439E+01  2.59921540E+00  4.54136406E-01
  21   21   21     Al   13  --   2.55995816E+01  1.03327861E+01 -4.64489000E-02  5.16015884E-01
  22   22   22     Er   68  --   8.08436638E+01  6.46118699E+01  1.49823491E+00  6.73705332E+00
  23   23   23     Er   68  --   8.28944500E+01  6.32775370E+01  1.70091548E+00  6.73627913E+00
  24   24   24     Er   68  --   8.19304869E+01  6.12805836E+01 -1.16050685E+00  6.68946469E+00
------------------------------------------------------------------------------------------------
  Sum                            1.84190586E+03  3.97857956E+02  3.44435591E-12  1.54000004E+02
```

critic2 took 1.8 s, reading the grids included, with 16 threads (Intel(R) Xeon(R) Processor).

Then they were found with those settings in the hybrid HSE06.

```
       N       E                     dE             d eps       ncg     rms          rms(c)
DAV:   1    -0.192800351572E+03   -0.19280E+03   -0.19730E+00  2418   0.912E+00    0.629E+00
DAV:   2    -0.192830533511E+03   -0.30182E-01   -0.27322E-01  2848   0.483E+00    0.880E+00
DAV:   3    -0.192828118237E+03    0.24153E-02   -0.29499E-02  2740   0.134E+00    0.792E+00
DAV:   4    -0.192825568134E+03    0.25501E-02   -0.42715E-03  1698   0.677E-01    0.632E+00
DAV:   5    -0.192824283303E+03    0.12848E-02   -0.32368E-03  1730   0.466E-01    0.492E+00
DAV:   6    -0.192823620862E+03    0.66244E-03   -0.98977E-04  1194   0.424E-01    0.373E+00
DAV:   7    -0.192823320497E+03    0.30036E-03   -0.11276E-03  1086   0.355E-01    0.284E+00
DAV:   8    -0.192823191531E+03    0.12897E-03   -0.77380E-04  1036   0.379E-01    0.215E+00
DAV:   9    -0.192823150494E+03    0.41037E-04   -0.65809E-04   990   0.312E-01    0.163E+00
DAV:  10    -0.192823154056E+03   -0.35621E-05   -0.54100E-04   880   0.342E-01    0.124E+00
DAV:  11    -0.192823173614E+03   -0.19559E-04   -0.44664E-04   842   0.283E-01    0.945E-01
DAV:  12    -0.192823202417E+03   -0.28802E-04   -0.39451E-04   826   0.301E-01    0.719E-01
DAV:  13    -0.192823232215E+03   -0.29798E-04   -0.34413E-04   834   0.256E-01    0.553E-01
DAV:  14    -0.192823260994E+03   -0.28779E-04   -0.29869E-04   796   0.261E-01
   1 F= -.19282326E+03 E0= -.19282326E+03  d E =-.209559E-23
```

```
* Integrated atomic properties
# Integrable properties 1 to 4
# Id   cp   ncp   Name  Z   mult     Volume            Pop             Lap          electrons
  1    1    1      O    8   --   1.10794751E+02  9.54665475E+00  4.26688239E-01  7.55991845E+00
  2    2    2      O    8   --   1.02847684E+02  9.56513545E+00  1.67358961E-01  7.54083133E+00
  3    3    3      O    8   --   9.83843288E+01  9.54136034E+00 -1.81783699E+00  7.54489750E+00
  4    4    4      O    8   --   1.03334378E+02  9.62968519E+00 -4.44507905E-01  7.63645520E+00
  5    5    5      F    9   --   7.74283859E+01  9.82599751E+00 -2.58408151E-02  7.82676205E+00
  6    6    6      F    9   --   9.74704735E+01  9.94412034E+00 -6.59692006E-02  7.84429298E+00
  7    7    7      F    9   --   9.01620453E+01  1.00923464E+01  3.32953902E-01  7.78669888E+00
  8    8    8      F    9   --   8.32956464E+01  9.81010123E+00 -1.18424764E+00  7.82122209E+00
  9    9    9      F    9   --   7.79783207E+01  9.80388526E+00  6.03285557E-02  7.80872003E+00
  10   10   10     F    9   --   8.70829775E+01  9.97755045E+00 -1.33800976E+00  7.84295148E+00
  11   11   11     F    9   --   7.35940206E+01  9.82848544E+00 -5.56460608E-02  7.80863281E+00
  12   12   12     F    9   --   8.77827766E+01  1.00458267E+01 -1.91656164E-01  7.81572930E+00
  13   13   13     F    9   --   8.10975156E+01  1.00336977E+01 -5.74464396E-01  7.81384048E+00
  14   14   14     F    9   --   8.47489700E+01  9.83303151E+00  2.34762668E-01  7.82474461E+00
  15   15   15     F    9   --   8.74198638E+01  9.85079589E+00 -1.11864061E-01  7.82107343E+00
  16   16   16     F    9   --   8.26646284E+01  9.78804962E+00 -1.00183097E-01  7.82452224E+00
  17   17   17     F    9   --   7.97698178E+01  9.86214254E+00 -1.10411828E-01  7.86293483E+00
  18   18   18     Al   13  --   2.19422658E+01  1.02838092E+01  1.01288339E-01  4.64704519E-01
  19   19   19     Al   13  --   2.13792775E+01  1.02553698E+01  2.41742045E-01  4.65923546E-01
  20   20   20     Al   13  --   2.18007123E+01  1.08941121E+01  2.55235655E+00  4.62555148E-01
  21   21   21     Al   13  --   2.57065414E+01  1.03415993E+01 -3.91805884E-02  5.24581697E-01
  22   22   22     Er   68  --   8.06912523E+01  6.45896191E+01  1.46055899E+00  6.71527499E+00
  23   23   23     Er   68  --   8.27513467E+01  6.32563764E+01  1.65158801E+00  6.71550893E+00
  24   24   24     Er   68  --   8.17778787E+01  6.12578472E+01 -1.16980776E+00  6.66722764E+00
------------------------------------------------------------------------------------------------
  Sum                            1.84190586E+03  3.97857599E+02 -3.24473781E-12  1.54000004E+02
```

The error bar is the root of the sum of the squares of the two changes in each element's mean. It covers the settings and the choice between these two functionals, and not the choice of how to divide space.

| Element | First run (e) | Lighter settings (e) | HSE06 (e) | ± |
| --- | --- | --- | --- | --- |
| Er | +2.278 | +2.279 | +2.301 | 0.022 |
| Al | +2.532 | +2.529 | +2.521 | 0.009 |
| O | -1.575 | -1.574 | -1.571 | 0.003 |
| F | -0.820 | -0.820 | -0.823 | 0.003 |

Hirshfeld's rule divides space otherwise. It shares the density at each point among the atoms in proportion to their free, neutral densities, and usually gives smaller charges. Here it was applied to the smooth valence density of the first run.

```
* Integrated atomic properties
# Integrable properties 1 to 4
# Id   cp   ncp   Name  Z   mult     Volume            Pop             Lap          electrons
  1    1    1      O    8   --   5.81827790E+01  8.43112067E+00 -2.71410825E+00  6.36439641E+00
  2    2    2      O    8   --   5.43337475E+01  8.40999238E+00 -2.72566689E+00  6.34172579E+00
  3    3    3      O    8   --   5.43809125E+01  8.41716496E+00 -2.70620587E+00  6.36328136E+00
  4    4    4      O    8   --   5.29530119E+01  8.33786493E+00 -3.03850196E+00  6.29973156E+00
  5    5    5      F    9   --   5.18030329E+01  9.22538569E+00 -2.63097919E+00  7.16756264E+00
  6    6    6      F    9   --   5.84354193E+01  9.15679920E+00 -2.62176774E+00  7.14959365E+00
  7    7    7      F    9   --   5.80740375E+01  9.22638658E+00 -2.28197416E+00  7.22615630E+00
  8    8    8      F    9   --   5.54309626E+01  9.20967731E+00 -2.49872275E+00  7.19196034E+00
  9    9    9      F    9   --   5.32125545E+01  9.20524765E+00 -2.53690624E+00  7.17063330E+00
  10   10   10     F    9   --   5.66891910E+01  9.17709098E+00 -2.52378624E+00  7.19095520E+00
  11   11   11     F    9   --   5.12343102E+01  9.24347484E+00 -2.56080861E+00  7.16161463E+00
  12   12   12     F    9   --   5.70910686E+01  9.21540366E+00 -2.48205295E+00  7.18045166E+00
  13   13   13     F    9   --   5.28642295E+01  9.17293253E+00 -2.59177285E+00  7.16172840E+00
  14   14   14     F    9   --   5.52864387E+01  9.18328013E+00 -2.55320222E+00  7.17708119E+00
  15   15   15     F    9   --   5.70398769E+01  9.25778259E+00 -2.49554240E+00  7.17778163E+00
  16   16   16     F    9   --   5.37732201E+01  9.25868143E+00 -2.56276942E+00  7.16831858E+00
  17   17   17     F    9   --   5.18863566E+01  9.15388889E+00 -2.89632595E+00  7.12367683E+00
  18   18   18     Al   13  --   1.01984395E+02  1.27259699E+01  6.83637116E+00  2.63058381E+00
  19   19   19     Al   13  --   9.84072116E+01  1.24513080E+01  6.89024621E+00  2.65622378E+00
  20   20   20     Al   13  --   1.00514897E+02  1.25834549E+01  6.85589981E+00  2.63444337E+00
  21   21   21     Al   13  --   1.21217771E+02  1.23443161E+01  5.21563900E+00  2.57358573E+00
  22   22   22     Er   68  --   1.56827843E+02  6.94430082E+01  6.16763195E+00  8.31202562E+00
  23   23   23     Er   68  --   1.66677636E+02  6.56840596E+01  5.89680815E+00  8.30355550E+00
  24   24   24     Er   68  --   1.63604955E+02  6.45574491E+01  6.55849739E+00  8.27293340E+00
------------------------------------------------------------------------------------------------
  Sum                            1.84190586E+03  4.03071740E+02 -3.00767411E-10  1.54000001E+02
```

critic2 took 16.1 s, reading the grids included, with 16 threads (Intel(R) Xeon(R) Processor @ 2.80GHz).

| Element | Valence | Mean N | Hirshfeld charge (e) | Bader charge (e) |
| --- | --- | --- | --- | --- |
| Er | 9 | 8.296 | +0.704 | +2.278 |
| Al | 3 | 2.624 | +0.376 | +2.532 |
| O | 6 | 6.342 | -0.342 | -1.575 |
| F | 7 | 7.173 | -0.173 | -0.820 |

The nominal charges are oxidation states that were assumed with the composition, and not calculated, so they need not be this structure's. Against them the mean Bader charges are Er +2.28 for +3 (76%), Al +2.53 for +3 (84%), O -1.57 for -2 (79%) and F -0.82 for -1 (82%).

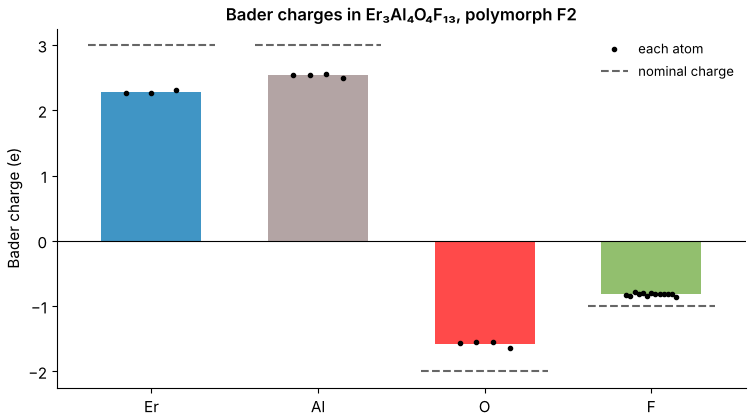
The Bader charge of each atom (dots) and each element's mean (bars), with the assumed nominal charges (dashed).

Neighbours are pairs with no third atom in the sphere that they span, and within 1.2 times either atom's nearest distance, with each distance scaled by the two covalent radii. A contact with under a fifth of the density of the densest one between the same elements is left out, as is one whose line dips twice. Along each pair's straight line the density of all electrons was interpolated, and its least value found. That lies close to the bond critical point of an unbent bond. It is low where closed shells touch, and higher where electrons are shared. Its place divides the distance into two radii.

| Pair | Distance (Å) | In the cell | Least density (e/Å³) | First radius (Å) | Second radius (Å) |
| --- | --- | --- | --- | --- | --- |
| Al4–O2 | 1.714 | 1 | 0.752 | 0.74 | 0.98 |
| Al3–O3 | 1.756 | 1 | 0.686 | 0.74 | 1.02 |
| Al4–O4 | 1.763 | 1 | 0.669 | 0.74 | 1.02 |
| Al2–O3 | 1.766 | 1 | 0.666 | 0.74 | 1.02 |
| Al4–O1 | 1.768 | 1 | 0.671 | 0.74 | 1.03 |
| Al2–O2 | 1.803 | 1 | 0.595 | 0.76 | 1.05 |
| Al3–O4 | 1.829 | 1 | 0.557 | 0.77 | 1.06 |
| Al1–O1 | 1.830 | 1 | 0.574 | 0.77 | 1.06 |
| Al1–O4 | 1.849 | 1 | 0.537 | 0.78 | 1.07 |
| Er1–O2 | 2.162 | 1 | 0.595 | 1.15 | 1.02 |
| Er2–O3 | 2.198 | 1 | 0.550 | 1.16 | 1.03 |
| Er2–O1 | 2.211 | 1 | 0.526 | 1.17 | 1.04 |
| Al4–F2 | 1.740 | 1 | 0.599 | 0.75 | 0.99 |
| Al2–F12 | 1.782 | 1 | 0.523 | 0.77 | 1.02 |
| Al3–F11 | 1.789 | 1 | 0.519 | 0.77 | 1.02 |
| Al1–F6 | 1.823 | 1 | 0.492 | 0.78 | 1.04 |
| Al1–F8 | 1.828 | 1 | 0.463 | 0.79 | 1.04 |
| Al3–F7 | 1.847 | 1 | 0.443 | 0.78 | 1.07 |
| Al2–F1 | 1.885 | 1 | 0.393 | 0.79 | 1.09 |
| Al1–F13 | 1.890 | 1 | 0.386 | 0.79 | 1.10 |
| Al2–F10 | 1.893 | 1 | 0.388 | 0.80 | 1.10 |
| Al1–F9 | 1.916 | 1 | 0.354 | 0.80 | 1.11 |
| Al2–F5 | 1.930 | 1 | 0.351 | 0.81 | 1.12 |
| Al3–F13 | 1.955 | 1 | 0.315 | 0.82 | 1.13 |
| Al3–F4 | 1.974 | 1 | 0.316 | 0.83 | 1.14 |
| Er3–F8 | 2.127 | 1 | 0.556 | 1.15 | 0.98 |
| Er1–F12 | 2.134 | 1 | 0.537 | 1.15 | 0.98 |
| Er2–F11 | 2.151 | 1 | 0.513 | 1.14 | 1.01 |
| Er1–F3 | 2.187 | 1 | 0.482 | 1.16 | 1.03 |
| Er3–F9 | 2.193 | 1 | 0.461 | 1.16 | 1.03 |
| Er3–F10 | 2.219 | 1 | 0.445 | 1.18 | 1.04 |
| Er2–F2 | 2.233 | 1 | 0.411 | 1.18 | 1.05 |
| Er3–F5 | 2.240 | 1 | 0.424 | 1.19 | 1.05 |
| Er2–F1 | 2.275 | 1 | 0.371 | 1.21 | 1.07 |
| Er3–F7 | 2.278 | 1 | 0.380 | 1.21 | 1.07 |
| Er1–F7 | 2.288 | 1 | 0.367 | 1.21 | 1.08 |
| Er3–F4 | 2.300 | 1 | 0.360 | 1.22 | 1.08 |
| Er1–F9 | 2.308 | 1 | 0.350 | 1.22 | 1.08 |
| Er1–F5 | 2.316 | 1 | 0.344 | 1.23 | 1.09 |
| Er2–F4 | 2.354 | 1 | 0.303 | 1.25 | 1.11 |
| Er3–F1 | 2.356 | 1 | 0.313 | 1.25 | 1.11 |
| Er3–F3 | 2.376 | 1 | 0.298 | 1.26 | 1.12 |
| Er1–F13 | 2.408 | 1 | 0.275 | 1.28 | 1.13 |
| Er2–F3 | 2.474 | 1 | 0.222 | 1.31 | 1.16 |
| Er1–F6 | 2.510 | 1 | 0.209 | 1.33 | 1.18 |
| Er2–F10 | 2.557 | 1 | 0.180 | 1.33 | 1.23 |
| Er1–F6 | 2.574 | 1 | 0.171 | 1.34 | 1.24 |

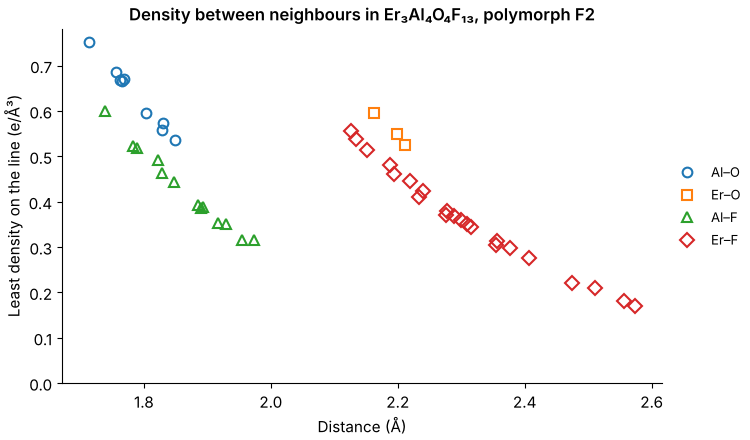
The least electron density on the straight line between each pair of neighbours, against their distance.

This is the density in e/Å³ along the densest contact of each pair of elements, against the share of the way from the first atom to the second.

| Share | Al–O, 1.71 Å | Er–O, 2.16 Å | Al–F, 1.74 Å | Er–F, 2.13 Å |
| --- | --- | --- | --- | --- |
| 0.15 | 28.6 | 67.5 | 27.6 | 71.8 |
| 0.20 | 12.6 | 19.7 | 11.9 | 21.1 |
| 0.25 | 5.22 | 8.2 | 4.85 | 8.73 |
| 0.30 | 2.24 | 4.36 | 2.03 | 4.67 |
| 0.35 | 1.13 | 2.41 | 0.975 | 2.61 |
| 0.40 | 0.79 | 1.35 | 0.641 | 1.46 |
| 0.45 | 0.769 | 0.826 | 0.61 | 0.859 |
| 0.50 | 0.914 | 0.619 | 0.741 | 0.601 |
| 0.55 | 1.19 | 0.611 | 1.01 | 0.563 |
| 0.60 | 1.62 | 0.76 | 1.47 | 0.704 |
| 0.65 | 2.23 | 1.09 | 2.2 | 1.07 |
| 0.70 | 3.09 | 1.68 | 3.34 | 1.77 |
| 0.75 | 4.26 | 2.65 | 5.1 | 3.05 |
| 0.80 | 5.71 | 4.14 | 7.65 | 5.29 |
| 0.85 | 7.77 | 6.12 | 10.9 | 8.74 |

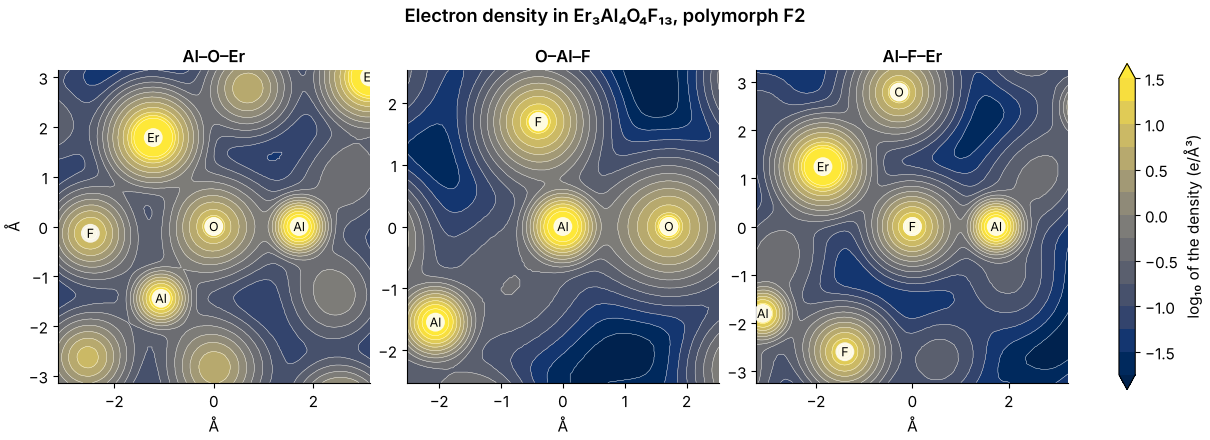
The density of all electrons in planes through Al–O–Er, O–Al–F and Al–F–Er, with contours a quarter of a decade apart. Atoms within 0.35 Å of a plane are labelled.

The electron localisation function, ELF, is near 1 where electrons pair, 0.5 in a uniform gas, and near 0 between closed shells. It was found from the smooth valence orbitals on a grid of 30×48×50 points, so it is only qualitative near a nucleus, and means nothing inside the cores. These are its values along the same lines.

| Share | Al–O | Er–O | Al–F | Er–F |
| --- | --- | --- | --- | --- |
| 0.25 | 0.22 | 0.15 | 0.10 | 0.18 |
| 0.30 | 0.41 | 0.23 | 0.25 | 0.27 |
| 0.35 | 0.58 | 0.24 | 0.42 | 0.29 |
| 0.40 | 0.70 | 0.21 | 0.57 | 0.23 |
| 0.45 | 0.78 | 0.19 | 0.67 | 0.17 |
| 0.50 | 0.82 | 0.24 | 0.74 | 0.15 |
| 0.55 | 0.85 | 0.39 | 0.79 | 0.24 |
| 0.60 | 0.86 | 0.61 | 0.82 | 0.45 |
| 0.65 | 0.86 | 0.78 | 0.84 | 0.69 |
| 0.70 | 0.84 | 0.84 | 0.83 | 0.81 |
| 0.75 | 0.79 | 0.85 | 0.80 | 0.83 |

| Pair | Mean ELF where the density is least |
| --- | --- |
| Al–O | 0.74 |
| Er–O | 0.29 |
| Al–F | 0.55 |
| Er–F | 0.13 |

Only the outer shell of Al counts in this ELF, which raises it beside that element even where a bond is ionic. A high value there doesn't show covalent bonding.

Its maxima above 0.6 that lie over 0.45 Å from every nucleus mark bonding pairs, lone pairs, or the closed outer shell of an anion or a cation. One this close to a heavy atom can lie inside its core. In a void with almost no density the function is unreliable. Those over 0.5 Å beyond the nearest atom's covalent radius aren't listed. This is the highest beside each site.

| Nearest site | ELF | Fractional position | Distance (Å) | Next nearest | Its distance (Å) |
| --- | --- | --- | --- | --- | --- |
| O4 | 0.87 | 0.967 0.271 0.040 | 0.65 | Al3 | 1.18 |
| O2 | 0.87 | 0.767 0.229 0.660 | 0.68 | Al2 | 1.12 |
| O3 | 0.87 | 0.100 0.083 0.920 | 0.67 | Al3 | 1.10 |
| O1 | 0.86 | 0.400 0.604 0.920 | 0.59 | Er2 | 1.75 |
| F7 | 0.86 | 0.967 0.125 0.280 | 0.57 | Al3 | 2.11 |
| F5 | 0.86 | 0.667 0.083 0.360 | 0.54 | Al2 | 2.21 |
| F13 | 0.86 | 0.500 0.208 0.160 | 0.59 | Al1 | 2.10 |
| F10 | 0.85 | 0.900 0.812 0.520 | 0.59 | Al2 | 2.20 |
| F6 | 0.85 | 0.900 0.479 0.400 | 0.54 | Al1 | 2.09 |
| F11 | 0.85 | 0.667 0.000 0.040 | 0.53 | Al3 | 2.02 |
| F8 | 0.85 | 0.867 0.729 0.160 | 0.52 | Al1 | 2.00 |
| F9 | 0.85 | 0.300 0.583 0.220 | 0.57 | Al1 | 2.16 |
| F2 | 0.85 | 0.900 0.729 0.840 | 0.56 | Al4 | 2.07 |
| F12 | 0.85 | 0.233 0.250 0.620 | 0.55 | Al2 | 2.07 |
| F1 | 0.85 | 0.567 0.896 0.700 | 0.55 | Er2 | 1.84 |
| F4 | 0.85 | 0.367 0.938 0.120 | 0.53 | Al3 | 2.05 |
| F3 | 0.84 | 0.300 0.646 0.620 | 0.57 | Er2 | 1.98 |

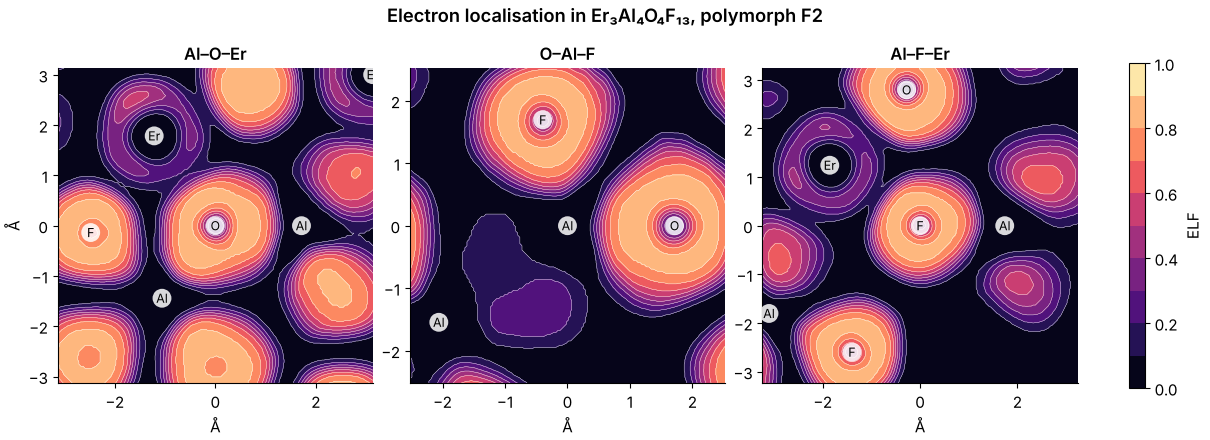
The electron localisation function of the valence electrons in planes through Al–O–Er, O–Al–F and Al–F–Er. Atoms within 0.35 Å of a plane are labelled, and values inside their cores mean nothing. Any specks or ragged edges where the density is low are numerical noise.

VASP averages an electron's electrostatic energy in the smooth density over a small sphere round each nucleus. Between atoms of one element, a lower energy tends to bind the core electrons more tightly. It isn't a core level, which also feels exchange and correlation, and the true shape of the atom's own shells inside its sphere. So calculated core levels can split by more or less. These are VASP's values in eV, with the atoms in order of atomic number.

```
 average (electrostatic) potential at core
       1-119.1605       2-119.5257       3-118.9276       4-119.6026       5-119.3143
       6-119.2425       7-119.0418       8-118.7466       9-119.4487      10-118.6530
      11-119.5876      12-118.9251      13-119.9307      14-119.2740      15-118.4886
      16-118.8028      17-119.4091      18 -78.7634      19 -78.3821      20 -78.4209
      21 -77.9816      22 -38.1326      23 -37.5939      24 -38.5767
```

| Site | Energy at the core (eV) | Below the element's mean (eV) | Madelung potential of the Bader charges (V) | Of the nominal charges (V) |
| --- | --- | --- | --- | --- |
| Er1 | -38.133 | +0.03 | -21.62 | -27.92 |
| Er2 | -37.594 | -0.51 | -22.71 | -29.59 |
| Er3 | -38.577 | +0.48 | -21.73 | -27.36 |
| Al1 | -78.763 | +0.38 | -28.45 | -34.14 |
| Al2 | -78.382 | 0.00 | -29.12 | -35.47 |
| Al3 | -78.421 | +0.03 | -29.33 | -35.54 |
| Al4 | -77.982 | -0.41 | -28.30 | -35.28 |
| O1 | -119.160 | -0.14 | +20.35 | +25.10 |
| O2 | -119.526 | +0.22 | +21.18 | +26.22 |
| O3 | -118.928 | -0.38 | +20.78 | +25.43 |
| O4 | -119.603 | +0.30 | +23.16 | +27.07 |
| F1 | -119.314 | +0.17 | +10.76 | +13.20 |
| F2 | -119.243 | +0.10 | +10.58 | +12.64 |
| F3 | -119.042 | -0.10 | +8.70 | +11.93 |
| F4 | -118.747 | -0.40 | +9.01 | +11.22 |
| F5 | -119.449 | +0.31 | +10.04 | +12.84 |
| F6 | -118.653 | -0.49 | +9.70 | +11.97 |
| F7 | -119.588 | +0.44 | +10.39 | +13.23 |
| F8 | -118.925 | -0.22 | +9.89 | +12.33 |
| F9 | -119.931 | +0.79 | +11.08 | +14.14 |
| F10 | -119.274 | +0.13 | +10.07 | +12.66 |
| F11 | -118.489 | -0.65 | +9.53 | +11.37 |
| F12 | -118.803 | -0.34 | +10.05 | +12.09 |
| F13 | -119.409 | +0.27 | +11.60 | +13.32 |

The Madelung potentials are Ewald sums over point charges at the other nuclei. A higher one binds electrons more tightly, but it leaves out the atom's own charge and the shapes of its neighbours, so it need not follow small shifts. Their energy, E = ½ Σ qV, is -14.27 eV per atom with the Bader charges and -21.80 with the nominal ones.

## Thermal expansion and heat capacity of polymorph F2

The phonons here are calculated in the learned interatomic potential that was used for the structure search.

A harmonic crystal doesn't expand. A real one does because its frequencies change with strain, so that straining it can lower the phonons' free energy at the cost of some elastic energy. Two routes are taken. The first expands to first order about the static structure, which gives every direction. The second finds the least of the free energy over several volumes, which also gives the bulk modulus against temperature, but it keeps the static shape of the cell at each volume. Neither includes the change of frequency that the phonons' own amplitudes bring.

Polymorph F2's values are those of ordering F2-1 (P1, 24 atoms) alone. It stands for 100% of the weight at 300 K, which is its own and that of any other orderings that weren't calculated and are assigned to it. It is periodic, so disorder among the sites isn't included.

### Polymorph F2

The ordering (P1, 24 atoms) was taken from DFT and relaxed again in the learned potential, since phonons need a structure at rest in the forces that are used. Its volume went from 11.373 to 11.596 Å³ per atom, a change of 2.0%, and the furthest that an atom moved within the cell was 0.081 Å. The conventional cell is then a = 4.871, b = 7.264 and c = 8.234 Å, with α = 95.7°, β = 105.8° and γ = 92.3°.

The force constants come from moving each of the 24 atoms of the primitive cell by ±0.02 Å along three axes, in a supercell of 3552 atoms whose shortest repeat is 36.3 Å. On a mesh of 12×8×8 wave vectors, which avoids Γ, the frequencies reach 28.07 THz and average 10.71 THz. The lowest is 0.32 THz, so none is imaginary.

The mesh's modes are spread as follows, per atom of the crystal. Each mode is divided among the elements by their shares of its kinetic energy.

| Frequency (THz) | All | O | F | Al | Er |
| --- | --- | --- | --- | --- | --- |
| 0.00 to 0.94 | 0.0040 | 0.0003 | 0.0011 | 0.0005 | 0.0022 |
| 0.94 to 1.87 | 0.0499 | 0.0025 | 0.0131 | 0.0042 | 0.0302 |
| 1.87 to 2.81 | 0.1341 | 0.0049 | 0.0290 | 0.0085 | 0.0917 |
| 2.81 to 3.74 | 0.1459 | 0.0057 | 0.0414 | 0.0084 | 0.0904 |
| 3.74 to 4.68 | 0.1797 | 0.0124 | 0.0957 | 0.0121 | 0.0595 |
| 4.68 to 5.61 | 0.1978 | 0.0142 | 0.1306 | 0.0161 | 0.0369 |
| 5.61 to 6.55 | 0.1785 | 0.0145 | 0.1298 | 0.0178 | 0.0164 |
| 6.55 to 7.49 | 0.2032 | 0.0170 | 0.1556 | 0.0174 | 0.0132 |
| 7.49 to 8.42 | 0.1479 | 0.0121 | 0.1089 | 0.0193 | 0.0075 |
| 8.42 to 9.36 | 0.1634 | 0.0209 | 0.1147 | 0.0216 | 0.0063 |
| 9.36 to 10.29 | 0.1611 | 0.0236 | 0.1116 | 0.0213 | 0.0046 |
| 10.29 to 11.23 | 0.1988 | 0.0303 | 0.1304 | 0.0340 | 0.0041 |
| 11.23 to 12.16 | 0.1538 | 0.0251 | 0.0964 | 0.0296 | 0.0026 |
| 12.16 to 13.10 | 0.1662 | 0.0247 | 0.1063 | 0.0323 | 0.0029 |
| 13.10 to 14.04 | 0.1272 | 0.0183 | 0.0779 | 0.0292 | 0.0018 |
| 14.04 to 14.97 | 0.0873 | 0.0137 | 0.0491 | 0.0234 | 0.0012 |
| 14.97 to 15.91 | 0.1304 | 0.0213 | 0.0782 | 0.0299 | 0.0010 |
| 15.91 to 16.84 | 0.0706 | 0.0158 | 0.0341 | 0.0202 | 0.0006 |
| 16.84 to 17.78 | 0.0753 | 0.0110 | 0.0439 | 0.0201 | 0.0003 |
| 17.78 to 18.71 | 0.0774 | 0.0204 | 0.0294 | 0.0273 | 0.0003 |
| 18.71 to 19.65 | 0.0603 | 0.0267 | 0.0163 | 0.0171 | 0.0003 |
| 19.65 to 20.58 | 0.0452 | 0.0138 | 0.0113 | 0.0200 | 0.0002 |
| 20.58 to 21.52 | 0.0493 | 0.0202 | 0.0103 | 0.0186 | 0.0002 |
| 21.52 to 22.46 | 0.0258 | 0.0120 | 0.0041 | 0.0096 | 0.0001 |
| 22.46 to 23.39 | 0.0417 | 0.0256 | 0.0034 | 0.0126 | 0.0001 |
| 24.33 to 25.26 | 0.0335 | 0.0278 | 0.0006 | 0.0051 | 0.0000 |
| 25.26 to 26.20 | 0.0484 | 0.0374 | 0.0012 | 0.0098 | 0.0001 |
| 26.20 to 27.13 | 0.0171 | 0.0112 | 0.0004 | 0.0055 | 0.0000 |
| 27.13 to 28.07 | 0.0259 | 0.0168 | 0.0005 | 0.0086 | 0.0000 |

#### Heat capacity and entropy

With x = hν/kT, a mode adds k·x²eˣ/(eˣ − 1)² to the heat capacity, k[x/(eˣ − 1) − ln(1 − e⁻ˣ)] to the entropy, and hν/2 + kT ln(1 − e⁻ˣ) to the free energy. These are averaged over the mesh, and given per atom. The mean square frequency is 152.30 THz², which corresponds to a Debye temperature of (h/k)·√(5⟨ν²⟩/3) = 765 K.

| T (K) | Free energy (meV) | Energy (meV) | Entropy (k) | Cv (k) | Cv (J/(g K)) |
| --- | --- | --- | --- | --- | --- |
| 0 | 66.45 | 66.45 | 0.0000 | 0.0000 | 0.0000 |
| 30 | 66.43 | 66.54 | 0.0429 | 0.1166 | 0.0253 |
| 40 | 66.37 | 66.68 | 0.0896 | 0.2161 | 0.0468 |
| 50 | 66.27 | 66.91 | 0.1498 | 0.3288 | 0.0713 |
| 75 | 65.75 | 67.95 | 0.3399 | 0.6317 | 0.1369 |
| 100 | 64.78 | 69.63 | 0.5630 | 0.9305 | 0.2017 |
| 125 | 63.31 | 71.94 | 0.8007 | 1.2047 | 0.2611 |
| 150 | 61.33 | 74.80 | 1.0422 | 1.4463 | 0.3135 |
| 200 | 55.81 | 81.91 | 1.5140 | 1.8315 | 0.3970 |
| 250 | 48.33 | 90.43 | 1.9541 | 2.1079 | 0.4569 |
| 300 | 39.03 | 99.96 | 2.3569 | 2.3057 | 0.4997 |
| 350 | 28.07 | 110.22 | 2.7236 | 2.4491 | 0.5308 |
| 400 | 15.60 | 121.01 | 3.0579 | 2.5547 | 0.5537 |
| 450 | 1.76 | 132.19 | 3.3636 | 2.6340 | 0.5709 |
| 500 | −13.35 | 143.68 | 3.6444 | 2.6947 | 0.5841 |
| 600 | −46.96 | 167.29 | 4.1438 | 2.7794 | 0.6024 |
| 700 | −84.57 | 191.49 | 4.5766 | 2.8338 | 0.6142 |
| 800 | −125.68 | 216.08 | 4.9576 | 2.8706 | 0.6222 |
| 900 | −169.90 | 240.94 | 5.2972 | 2.8966 | 0.6278 |
| 1000 | −216.89 | 265.98 | 5.6035 | 2.9155 | 0.6319 |

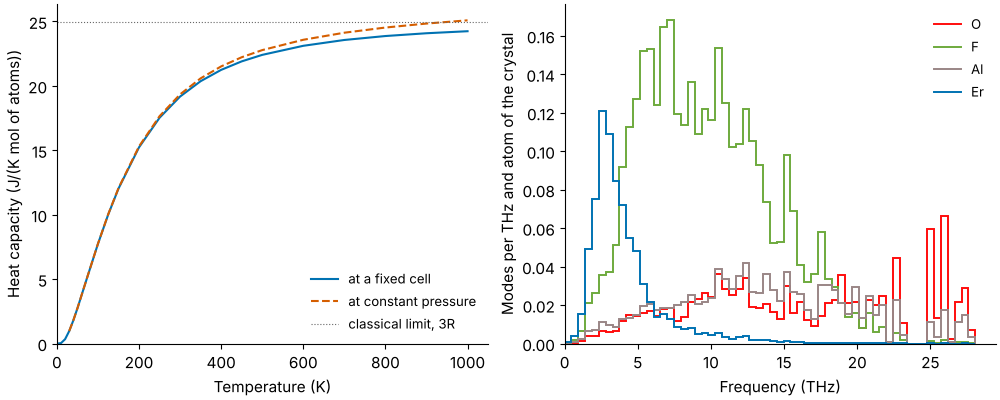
The lattice's heat capacity in F2 (left), and the density of the phonons from which it comes, divided among the elements by their shares of each mode's kinetic energy (right).

#### Stiffness

The cell was strained by ±0.6% in each of the six Voigt directions, with shears as engineering strains, and its atoms were relaxed each time. x, y and z are the Cartesian axes in which the conventional cell's unit vectors are a = (1.000, 0.000, 0.000), b = (−0.039, 0.999, 0.000), c = (−0.272, −0.111, 0.956). Stresses are in GPa, and positive in tension.

| Strain | xx | yy | zz | yz | xz | xy | Energy (meV/atom) | Largest shift (Å) |
| --- | --- | --- | --- | --- | --- | --- | --- | --- |
| +xx | 0.576 | 0.333 | 0.358 | −0.057 | −0.143 | 0.119 | 0.131 | 0.027 |
| −xx | −0.605 | −0.346 | −0.373 | 0.060 | 0.143 | −0.121 | 0.136 | 0.026 |
| +yy | 0.332 | 1.033 | 0.476 | −0.085 | −0.041 | −0.077 | 0.225 | 0.018 |
| −yy | −0.348 | −1.065 | −0.488 | 0.093 | 0.036 | 0.086 | 0.230 | 0.017 |
| +zz | 0.352 | 0.470 | 1.167 | −0.054 | −0.147 | 0.065 | 0.255 | 0.013 |
| −zz | −0.378 | −0.493 | −1.226 | 0.046 | 0.149 | −0.060 | 0.264 | 0.012 |
| +yz | −0.061 | −0.093 | −0.054 | 0.291 | 0.042 | 0.035 | 0.069 | 0.009 |
| −yz | 0.054 | 0.084 | 0.044 | −0.287 | −0.043 | −0.034 | 0.068 | 0.009 |
| +xz | −0.142 | −0.042 | −0.150 | 0.041 | 0.293 | 0.023 | 0.063 | 0.013 |
| −xz | 0.145 | 0.034 | 0.146 | −0.045 | −0.280 | −0.032 | 0.061 | 0.015 |
| +xy | 0.120 | −0.087 | 0.061 | 0.032 | 0.031 | 0.395 | 0.086 | 0.012 |
| −xy | −0.121 | 0.077 | −0.063 | −0.037 | −0.024 | −0.404 | 0.087 | 0.010 |

Each column of the stiffness is the difference between two such stresses over 0.012. So C₁₁ = (0.576 − (−0.605))/0.012 = 98.4 GPa. Making the matrix symmetric and giving it the relaxed structure's symmetry changes no entry by more than 0.1 GPa.

| C (GPa) | xx | yy | zz | yz | xz | xy |
| --- | --- | --- | --- | --- | --- | --- |
| xx | 98.4 | 56.6 | 60.9 | −9.6 | −23.9 | 20.0 |
| yy | 56.6 | 174.8 | 80.3 | −14.8 | −6.4 | −13.6 |
| zz | 60.9 | 80.3 | 199.4 | −8.3 | −24.6 | 10.4 |
| yz | −9.6 | −14.8 | −8.3 | 48.1 | 7.1 | 5.7 |
| xz | −23.9 | −6.4 | −24.6 | 7.1 | 47.7 | 4.5 |
| xy | 20.0 | −13.6 | 10.4 | 5.7 | 4.5 | 66.6 |

Its least eigenvalue is 27.9 GPa, so it resists every strain. Its inverse is the compliance S, and one over the sum of S's upper left nine entries is the static bulk modulus under even pressure, 69.9 GPa.

#### Grüneisen parameters

The force constants were calculated again in each of the twelve strained cells. A mode with eigenvector e and angular frequency ω then has γᵢ = −⟨e|∂D/∂εᵢ|e⟩/(2ω²) = −∂ln ω/∂εᵢ, where D is the dynamical matrix, and its volume parameter is the mean of γ along x, y and z. The optical modes at Γ are these. Modes within 0.005 THz share their mean. No separate long-range electric term is added to the phonons, so the splitting of longitudinal from transverse optical modes is missing at Γ and rough near it.

| Mode | THz | Mostly | γ xx | γ yy | γ zz | γ volume |
| --- | --- | --- | --- | --- | --- | --- |
| 4 | 2.21 | Er 56% | −5.48 | 5.43 | −0.06 | −0.04 |
| 5 | 2.60 | Er 64% | 0.61 | −0.16 | 1.57 | 0.67 |
| 6 | 2.85 | Er 82% | 1.36 | 2.30 | 4.36 | 2.67 |
| 7 | 2.94 | Er 75% | 0.34 | 1.44 | 1.64 | 1.14 |
| 8 | 3.80 | F 59% | −0.27 | 1.76 | 0.14 | 0.54 |
| 9 | 3.86 | Er 48% | 0.25 | 1.71 | 1.38 | 1.11 |
| 10 | 4.09 | Er 47% | 1.09 | 1.36 | 0.18 | 0.88 |
| 11 | 4.32 | F 58% | 0.60 | 2.12 | 1.23 | 1.32 |
| 12 | 4.45 | F 63% | 0.47 | 1.04 | 0.51 | 0.67 |
| 13 | 4.60 | F 74% | −0.40 | 1.28 | 1.21 | 0.70 |
| 14 | 4.76 | F 73% | 0.41 | 1.55 | 0.51 | 0.82 |
| 15 | 4.88 | F 54% | 0.88 | 1.45 | 1.51 | 1.28 |
| 16 | 5.16 | F 60% | 0.93 | 2.16 | 0.54 | 1.21 |
| 17 | 5.43 | F 81% | 1.29 | 1.69 | 0.55 | 1.18 |
| 18 | 5.58 | F 51% | 1.17 | 1.58 | 0.84 | 1.20 |
| 19 | 5.70 | F 75% | 0.62 | 1.75 | 1.69 | 1.35 |
| 20 | 5.82 | F 77% | 0.63 | 1.40 | 0.34 | 0.79 |
| 21 | 6.49 | F 63% | 1.29 | 1.19 | 1.09 | 1.19 |
| 22 | 6.67 | F 78% | 0.80 | 2.00 | 1.07 | 1.29 |
| 23 | 6.78 | F 83% | 1.65 | 1.89 | 1.04 | 1.53 |
| 24 | 6.84 | F 57% | 1.12 | 2.00 | 1.35 | 1.49 |
| 25 | 7.17 | F 77% | 1.37 | 1.70 | 0.52 | 1.20 |
| 26 | 7.37 | F 77% | 1.15 | 1.27 | 0.73 | 1.05 |
| 27 | 7.62 | F 82% | 0.18 | 1.69 | 1.28 | 1.05 |
| 28 | 7.72 | F 70% | 0.59 | 2.16 | 0.05 | 0.93 |
| 29 | 7.84 | F 71% | 0.95 | 2.90 | 0.43 | 1.43 |
| 30 | 8.41 | F 85% | 1.19 | 1.53 | 2.15 | 1.62 |
| 31 | 8.58 | F 68% | 1.17 | 1.05 | 0.29 | 0.83 |
| 32 | 8.78 | F 73% | 0.91 | 1.47 | 0.83 | 1.07 |
| 33 | 9.25 | F 65% | 0.90 | 2.13 | −0.03 | 1.00 |
| 34 | 9.42 | F 46% | 1.00 | 0.86 | 0.84 | 0.90 |
| 35 | 9.48 | F 73% | 1.01 | 0.93 | 1.58 | 1.18 |
| 36 | 9.83 | F 73% | 0.87 | 1.09 | 0.95 | 0.97 |
| 37 | 10.13 | F 57% | 1.45 | 1.97 | 0.55 | 1.33 |
| 38 | 10.39 | F 61% | 0.55 | 0.75 | 0.87 | 0.72 |
| 39 | 10.52 | F 80% | 1.14 | 0.64 | 2.06 | 1.28 |
| 40 | 10.73 | F 78% | 1.08 | 0.90 | 0.98 | 0.99 |
| 41 | 10.77 | F 66% | 1.53 | 1.28 | 0.85 | 1.22 |
| 42 | 11.25 | F 61% | 0.94 | 1.08 | 0.44 | 0.82 |
| 43 | 11.26 | F 63% | 0.93 | 0.41 | 0.97 | 0.77 |
| 44 | 11.50 | F 68% | 1.12 | 0.89 | 0.75 | 0.92 |
| 45 | 11.58 | F 72% | 0.49 | 1.12 | 0.48 | 0.69 |
| 46 | 11.76 | F 62% | 0.60 | 1.04 | 0.48 | 0.71 |
| 47 | 12.04 | F 47% | 0.37 | 0.87 | 1.39 | 0.88 |
| 48 | 12.19 | F 70% | 0.47 | 0.86 | 1.07 | 0.80 |
| 49 | 12.48 | F 67% | 0.73 | 1.44 | 1.10 | 1.09 |
| 50 | 12.86 | F 65% | 0.44 | 0.74 | 1.44 | 0.87 |
| 51 | 13.02 | F 81% | 0.49 | 0.94 | 0.96 | 0.79 |
| 52 | 13.57 | Al 46% | 0.83 | 0.55 | 0.41 | 0.59 |
| 53 | 13.80 | F 53% | 0.31 | 0.51 | 0.80 | 0.54 |
| 54 | 13.97 | F 61% | 0.69 | 0.78 | 0.69 | 0.72 |
| 55 | 14.29 | F 45% | 0.51 | 0.98 | 1.20 | 0.90 |
| 56 | 14.94 | F 70% | 0.86 | 0.87 | 0.59 | 0.77 |
| 57 | 15.35 | F 54% | 0.69 | 0.72 | 1.39 | 0.93 |
| 58 | 15.43 | F 70% | 0.54 | 1.31 | 0.55 | 0.80 |
| 59 | 15.68 | F 56% | 0.89 | 1.13 | 0.96 | 1.00 |
| 60 | 15.93 | F 37% | 0.82 | 1.13 | 1.10 | 1.02 |
| 61 | 17.25 | F 74% | 1.21 | 0.79 | 1.19 | 1.06 |
| 62 | 17.51 | F 49% | 1.64 | 1.23 | 1.29 | 1.39 |
| 63 | 17.95 | F 62% | 0.41 | 0.69 | 1.20 | 0.77 |
| 64 | 18.44 | Al 45% | 0.50 | 0.69 | 1.52 | 0.90 |
| 65 | 19.03 | O 69% | 0.66 | 0.64 | 1.24 | 0.85 |
| 66 | 19.70 | Al 41% | 0.15 | 0.97 | 1.14 | 0.75 |
| 67 | 20.49 | Al 46% | 0.63 | 0.67 | 1.08 | 0.79 |
| 68 | 21.25 | O 61% | 0.22 | 0.40 | 0.68 | 0.43 |
| 69 | 22.75 | O 52% | 0.18 | 0.54 | 0.60 | 0.44 |
| 70 | 25.08 | O 85% | 0.25 | 0.63 | 0.64 | 0.50 |
| 71 | 25.82 | O 78% | 0.33 | 0.77 | 1.71 | 0.93 |
| 72 | 27.15 | O 65% | 0.78 | 0.67 | 1.17 | 0.87 |

Over the whole mesh, with the branches numbered by frequency at each wave vector:

| Branch | Range (THz) | Mean γ | Its standard deviation | Heat capacity at 300 K (k) | Mostly |
| --- | --- | --- | --- | --- | --- |
| 1 | 0.32 to 2.04 | 0.79 | 0.83 | 0.995 | Er 60% |
| 2 | 0.42 to 2.44 | 0.93 | 0.69 | 0.992 | Er 66% |
| 3 | 0.70 to 2.71 | 1.11 | 0.70 | 0.989 | Er 69% |
| 4 | 2.18 to 2.86 | 0.98 | 0.59 | 0.986 | Er 69% |
| 5 | 2.49 to 3.10 | 1.12 | 0.39 | 0.983 | Er 68% |
| 6 | 2.71 to 3.35 | 1.09 | 0.39 | 0.980 | Er 66% |
| 7 | 2.91 to 3.55 | 1.01 | 0.31 | 0.977 | Er 65% |
| 8 | 3.32 to 3.88 | 0.78 | 0.45 | 0.973 | Er 50% |
| 9 | 3.61 to 4.11 | 0.78 | 0.40 | 0.969 | Er 46% |
| 10 | 3.87 to 4.29 | 0.75 | 0.29 | 0.965 | F 53% |
| 11 | 4.02 to 4.42 | 0.91 | 0.32 | 0.962 | F 57% |
| 12 | 4.25 to 4.69 | 0.95 | 0.34 | 0.958 | F 59% |
| 13 | 4.43 to 4.96 | 1.00 | 0.20 | 0.954 | F 56% |
| 14 | 4.69 to 5.10 | 0.88 | 0.22 | 0.950 | F 64% |
| 15 | 4.86 to 5.38 | 1.05 | 0.25 | 0.946 | F 68% |
| 16 | 5.06 to 5.57 | 0.98 | 0.24 | 0.942 | F 71% |
| 17 | 5.28 to 5.77 | 1.07 | 0.23 | 0.938 | F 71% |
| 18 | 5.45 to 5.97 | 1.10 | 0.22 | 0.934 | F 69% |
| 19 | 5.64 to 6.08 | 1.05 | 0.14 | 0.930 | F 74% |
| 20 | 5.74 to 6.27 | 1.02 | 0.18 | 0.925 | F 71% |
| 21 | 6.14 to 6.51 | 1.27 | 0.15 | 0.918 | F 74% |
| 22 | 6.30 to 6.73 | 1.28 | 0.21 | 0.913 | F 76% |
| 23 | 6.54 to 6.90 | 1.23 | 0.21 | 0.908 | F 75% |
| 24 | 6.77 to 7.16 | 1.38 | 0.13 | 0.903 | F 77% |
| 25 | 7.01 to 7.29 | 1.25 | 0.12 | 0.898 | F 75% |
| 26 | 7.16 to 7.47 | 1.20 | 0.15 | 0.893 | F 78% |
| 27 | 7.36 to 7.67 | 1.12 | 0.13 | 0.887 | F 78% |
| 28 | 7.63 to 7.97 | 1.07 | 0.17 | 0.880 | F 72% |
| 29 | 7.87 to 8.29 | 1.08 | 0.20 | 0.871 | F 74% |
| 30 | 8.19 to 8.60 | 1.24 | 0.22 | 0.863 | F 72% |
| 31 | 8.37 to 8.73 | 1.26 | 0.22 | 0.857 | F 72% |
| 32 | 8.59 to 8.99 | 1.12 | 0.17 | 0.851 | F 70% |
| 33 | 8.79 to 9.30 | 1.17 | 0.16 | 0.842 | F 72% |
| 34 | 9.03 to 9.59 | 0.96 | 0.17 | 0.835 | F 65% |
| 35 | 9.32 to 9.89 | 1.05 | 0.14 | 0.827 | F 69% |
| 36 | 9.52 to 10.06 | 1.19 | 0.15 | 0.819 | F 71% |
| 37 | 9.63 to 10.31 | 1.11 | 0.15 | 0.811 | F 68% |
| 38 | 9.90 to 10.48 | 0.98 | 0.18 | 0.803 | F 66% |
| 39 | 10.24 to 10.67 | 1.01 | 0.17 | 0.796 | F 68% |
| 40 | 10.38 to 10.83 | 0.91 | 0.14 | 0.790 | F 65% |
| 41 | 10.52 to 11.09 | 0.89 | 0.14 | 0.784 | F 65% |
| 42 | 10.75 to 11.30 | 0.85 | 0.14 | 0.776 | F 65% |
| 43 | 11.10 to 11.47 | 0.75 | 0.10 | 0.768 | F 66% |
| 44 | 11.21 to 11.70 | 0.73 | 0.12 | 0.760 | F 64% |
| 45 | 11.59 to 11.98 | 0.77 | 0.05 | 0.750 | F 64% |
| 46 | 11.78 to 12.29 | 0.81 | 0.07 | 0.741 | F 58% |
| 47 | 12.03 to 12.49 | 0.78 | 0.10 | 0.732 | F 55% |
| 48 | 12.19 to 12.73 | 0.87 | 0.14 | 0.726 | F 64% |
| 49 | 12.47 to 12.95 | 0.89 | 0.09 | 0.718 | F 69% |
| 50 | 12.82 to 13.21 | 0.81 | 0.10 | 0.707 | F 67% |
| 51 | 13.01 to 13.50 | 0.86 | 0.10 | 0.698 | F 70% |
| 52 | 13.26 to 13.80 | 0.84 | 0.13 | 0.686 | F 62% |
| 53 | 13.61 to 14.03 | 0.74 | 0.12 | 0.675 | F 53% |
| 54 | 13.96 to 14.48 | 0.81 | 0.11 | 0.662 | F 54% |
| 55 | 14.36 to 14.74 | 0.73 | 0.10 | 0.648 | F 58% |
| 56 | 14.88 to 15.26 | 0.91 | 0.24 | 0.630 | F 58% |
| 57 | 15.19 to 15.46 | 0.83 | 0.13 | 0.621 | F 58% |
| 58 | 15.39 to 15.74 | 1.02 | 0.15 | 0.612 | F 67% |
| 59 | 15.69 to 16.30 | 0.90 | 0.07 | 0.596 | F 44% |
| 60 | 15.94 to 16.72 | 0.98 | 0.05 | 0.579 | F 51% |
| 61 | 17.14 to 17.58 | 0.98 | 0.14 | 0.548 | F 61% |
| 62 | 17.38 to 18.00 | 1.00 | 0.09 | 0.535 | F 55% |
| 63 | 17.91 to 18.38 | 0.84 | 0.10 | 0.516 | Al 38% |
| 64 | 18.37 to 18.98 | 0.97 | 0.09 | 0.500 | F 38% |
| 65 | 18.83 to 19.57 | 0.89 | 0.07 | 0.482 | O 49% |
| 66 | 19.48 to 20.30 | 0.78 | 0.06 | 0.457 | Al 44% |
| 67 | 20.35 to 21.21 | 0.68 | 0.04 | 0.429 | Al 40% |
| 68 | 21.21 to 22.10 | 0.53 | 0.03 | 0.403 | O 47% |
| 69 | 22.61 to 23.10 | 0.40 | 0.03 | 0.365 | O 62% |
| 70 | 25.08 to 25.38 | 0.57 | 0.05 | 0.299 | O 82% |
| 71 | 25.76 to 26.29 | 0.89 | 0.05 | 0.281 | O 77% |
| 72 | 26.95 to 28.07 | 0.87 | 0.02 | 0.249 | O 65% |

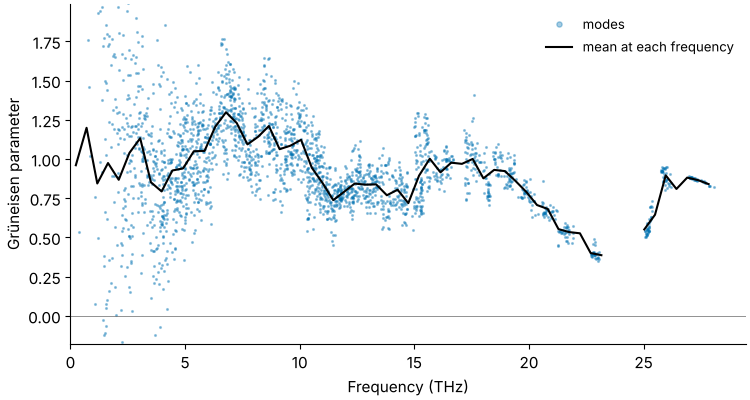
The volume Grüneisen parameters of 2,500 modes of F2 picked at random from the mesh, of which 33 lie outside the plot. A positive one softens as the crystal swells. Modes with a negative one hold 0.7% of the heat capacity at 300 K.

#### Expansion to first order

Warming at a fixed cell builds up a thermal pressure, positive in compression, whose slope with temperature is Σ c·γᵢ/V over the modes, where c is a mode's heat capacity. Letting the cell yield turns that into α = S·Σ c·γ/V. At 300 K, Cv = 2.3057 k per atom and V = 11.596 Å³ per atom, so Cv/V = 2.7452 MPa/K.

| Direction | γ, weighted by heat capacity | Thermal pressure's slope (MPa/K) | α (10⁻⁶/K) |
| --- | --- | --- | --- |
| xx | 0.712 | 1.954 | 8.41 |
| yy | 1.235 | 3.391 | 15.05 |
| zz | 0.980 | 2.689 | 5.18 |
| yz | −0.023 | −0.064 | 5.19 |
| xz | −0.098 | −0.269 | 2.20 |
| xy | 0.095 | 0.260 | 3.04 |

The first three add up to a volume coefficient of 28.6×10⁻⁶/K, and the shears are engineering strains. The tensor's principal values are 4.4, 8.1, 16.1×10⁻⁶/K. Zero-point motion alone swells the static cell by 0.91% in volume. The heat capacity at constant pressure adds T·V·α·C·α, which is 0.0205 k per atom at 300 K.

| T (K) | γ = αBV/Cv | α along a (10⁻⁶/K) | along b | along c | α volume | Volume over the static one (%) | Cp (J/(K mol of atoms)) |
| --- | --- | --- | --- | --- | --- | --- | --- |
| 30 | 0.291 | −1.14 | 1.14 | 0.79 | 0.58 | 0.910 | 0.970 |
| 40 | 0.367 | −1.72 | 2.12 | 1.24 | 1.35 | 0.911 | 1.797 |
| 50 | 0.439 | −2.00 | 3.21 | 1.57 | 2.46 | 0.913 | 2.735 |
| 75 | 0.582 | −1.37 | 5.83 | 2.02 | 6.26 | 0.923 | 5.256 |
| 100 | 0.661 | 0.22 | 7.99 | 2.26 | 10.48 | 0.944 | 7.748 |
| 125 | 0.700 | 1.93 | 9.70 | 2.51 | 14.37 | 0.975 | 10.039 |
| 150 | 0.719 | 3.48 | 11.03 | 2.80 | 17.71 | 1.016 | 12.063 |
| 200 | 0.731 | 5.83 | 12.92 | 3.43 | 22.80 | 1.118 | 15.304 |
| 250 | 0.731 | 7.38 | 14.12 | 4.03 | 26.26 | 1.241 | 17.648 |
| 300 | 0.729 | 8.41 | 14.92 | 4.52 | 28.64 | 1.379 | 19.341 |
| 350 | 0.727 | 9.12 | 15.47 | 4.90 | 30.33 | 1.526 | 20.583 |
| 400 | 0.725 | 9.62 | 15.86 | 5.21 | 31.54 | 1.681 | 21.511 |
| 450 | 0.723 | 9.98 | 16.14 | 5.44 | 32.44 | 1.841 | 22.221 |
| 500 | 0.722 | 10.25 | 16.36 | 5.63 | 33.12 | 2.005 | 22.775 |
| 600 | 0.720 | 10.62 | 16.65 | 5.89 | 34.07 | 2.341 | 23.577 |
| 700 | 0.718 | 10.85 | 16.83 | 6.07 | 34.67 | 2.685 | 24.125 |
| 800 | 0.717 | 11.00 | 16.95 | 6.19 | 35.07 | 3.034 | 24.526 |
| 900 | 0.717 | 11.11 | 17.04 | 6.28 | 35.35 | 3.386 | 24.836 |
| 1000 | 0.716 | 11.19 | 17.10 | 6.34 | 35.56 | 3.741 | 25.086 |

Under 30 K the mesh is too coarse for the few modes that count.

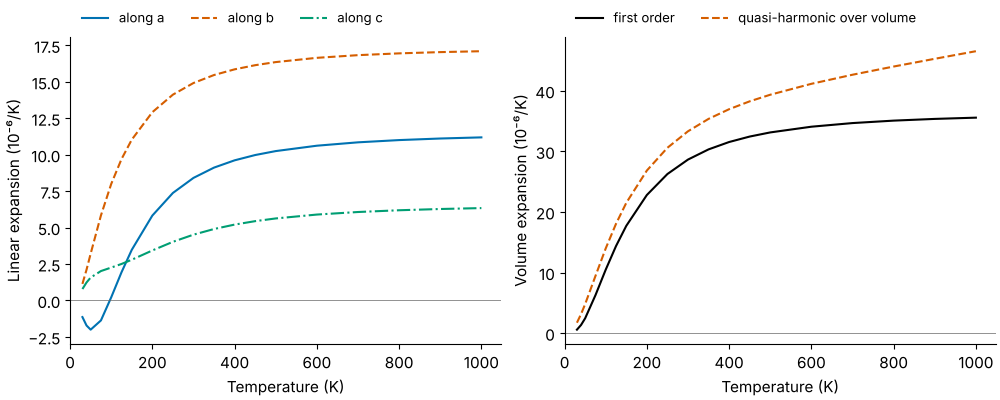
The coefficients of thermal expansion of F2, along the conventional cell's axes to first order (left) and of its volume (right). The quasi-harmonic curve ends where its least free energy leaves the volumes in the fit, or at 1,000 K.

#### The quasi-harmonic approximation over volume

At each of these volumes the cell's shape and the atoms were relaxed in the static potential, and the phonons were calculated again. Energies are in meV per atom, the static one being measured from the static minimum.

| Change (%) | Volume (Å³/atom) | Static energy | Static pressure (GPa) | Lowest mode (THz) | Mean (THz) | Phonons' free energy at 0 K | 300 K | 600 K | 900 K | In the fit |
| --- | --- | --- | --- | --- | --- | --- | --- | --- | --- | --- |
| −3.5 | 11.190 | 3.54 | 2.957 | 0.38 | 11.011 | 68.31 | 42.00 | −41.85 | −162.49 | yes |
| −2.0 | 11.364 | 1.09 | 1.571 | 0.37 | 10.874 | 67.45 | 40.61 | −44.25 | −165.97 | yes |
| −1.0 | 11.480 | 0.26 | 0.734 | 0.33 | 10.789 | 66.93 | 39.76 | −45.71 | −168.10 | yes |
| 0.0 | 11.596 | 0.00 | 0.000 | 0.32 | 10.712 | 66.45 | 39.03 | −46.96 | −169.90 | yes |
| 1.0 | 11.712 | 0.25 | −0.697 | 0.35 | 10.640 | 66.01 | 38.37 | −48.06 | −171.49 | yes |
| 2.0 | 11.828 | 1.01 | −1.391 | 0.35 | 10.563 | 65.53 | 37.61 | −49.37 | −173.39 | yes |
| 3.5 | 12.002 | 3.06 | −2.385 | 0.35 | 10.448 | 64.81 | 36.45 | −51.36 | −176.27 | yes |
| 5.0 | 12.176 | 6.16 | −3.318 | 0.35 | 10.335 | 64.11 | 35.29 | −53.37 | −179.20 | yes |
| 7.0 | 12.408 | 11.78 | −4.408 | 0.32 | 10.188 | 63.20 | 33.57 | −56.43 | −183.66 | yes |
| 9.5 | 12.698 | 20.60 | −5.153 | 0.12i | 10.054 | 62.37 | 31.59 | −60.06 | −189.00 | no |

Modes that are imaginary or under 0.1 THz are left out of the sums, and take their entropy with them. So the fit uses the longest run of volumes round the static one in which a real lowest mode keeps a third of its frequency, the share that is left out changes by under 0.05%, the cell relaxed, and the results lie on smooth curves.

The static energy is fitted by a third-order Birch–Murnaghan curve, which gives the calculated pressures within 0.10 GPa, and the phonons' free energy by a parabola, which misses it at 300 K by at most 0.140 meV per atom. Their sum F is least at the equilibrium volume. There B = V·∂²F/∂V², α = (∂s/∂V)/B with s the entropy, and Cp = Cv + T·V·B·α².

| T (K) | Volume (Å³/atom) | B (GPa) | α volume (10⁻⁶/K) | The same to first order | Cp (J/(K mol of atoms)) |
| --- | --- | --- | --- | --- | --- |
| 0 | 11.7057 | 73.2 | 0.0 | 0.0 | 0.000 |
| 50 | 11.7066 | 73.1 | 4.8 | 2.5 | 2.762 |
| 75 | 11.7087 | 73.0 | 9.4 | 6.3 | 5.313 |
| 100 | 11.7121 | 72.7 | 14.0 | 10.5 | 7.825 |
| 125 | 11.7169 | 72.5 | 18.0 | 14.4 | 10.129 |
| 150 | 11.7227 | 72.2 | 21.5 | 17.7 | 12.159 |
| 200 | 11.7370 | 71.7 | 26.8 | 22.8 | 15.401 |
| 250 | 11.7538 | 71.2 | 30.6 | 26.3 | 17.740 |
| 300 | 11.7726 | 70.6 | 33.3 | 28.6 | 19.429 |
| 350 | 11.7930 | 70.0 | 35.4 | 30.3 | 20.665 |
| 400 | 11.8143 | 69.4 | 37.0 | 31.5 | 21.590 |
| 450 | 11.8366 | 68.8 | 38.3 | 32.4 | 22.297 |
| 500 | 11.8594 | 68.3 | 39.3 | 33.1 | 22.851 |
| 600 | 11.9075 | 67.0 | 41.1 | 34.1 | 23.657 |
| 700 | 11.9574 | 65.8 | 42.6 | 34.7 | 24.217 |
| 800 | 12.0095 | 64.5 | 44.0 | 35.1 | 24.638 |
| 900 | 12.0630 | 63.3 | 45.3 | 35.4 | 24.974 |
| 1000 | 12.1184 | 62.0 | 46.5 | 35.6 | 25.260 |

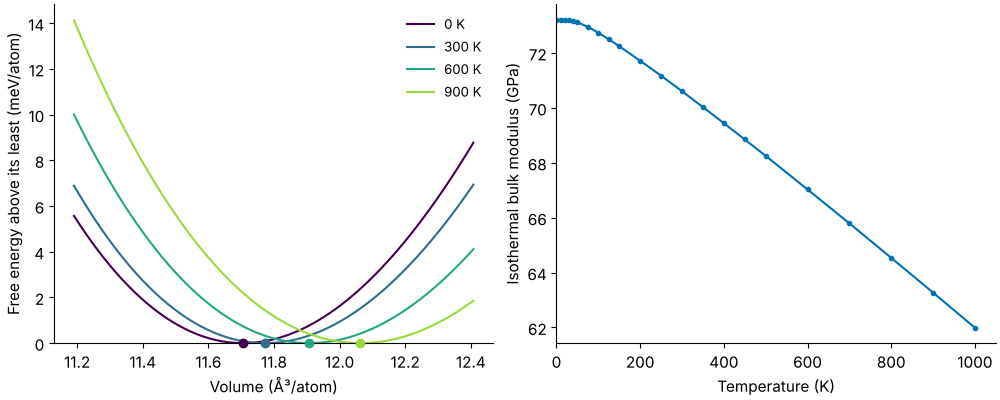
The fitted quasi-harmonic free energy of F2 against volume, each curve measured from its own lowest value, with a dot on each minimum that lies inside the range (left). The bulk modulus is the curvature at the minimum (right).

#### Error bars

The first-order calculation was repeated with a supercell of 1608 atoms, a mesh of 8×6×6 and strains of ±1.0%. Its lowest mode is 0.32 THz. At 300 K the two runs give the following.

| Run | α along a (10⁻⁶/K) | along b | along c | α volume | γ = αBV/Cv | Static B (GPa) | Cp (J/(K mol of atoms)) | Entropy (J/(K mol of atoms)) |
| --- | --- | --- | --- | --- | --- | --- | --- | --- |
| Main | 8.41 | 14.92 | 4.52 | 28.64 | 0.73 | 69.89 | 19.34 | 19.60 |
| Repeated | 8.17 | 14.49 | 4.73 | 28.18 | 0.73 | 70.91 | 19.34 | 19.60 |

The fit over volume was repeated without an outer volume.

| Fit | B (GPa) | α volume (10⁻⁶/K) |
| --- | --- | --- |
| All volumes | 70.61 | 33.31 |
| Without the smallest | 67.82 | 33.09 |
| Without the largest | 72.42 | 31.19 |

| Value | Source | Arithmetic | Change |
| --- | --- | --- | --- |
| Volume expansion, first order (10⁻⁶/K) | supercell, mesh and strain | 28.18 − 28.64 | −0.46 |
| Volume expansion, first order (10⁻⁶/K) | the two theories | 33.31 − 28.64 | 4.67 |
| Volume expansion, quasi-harmonic over volume (10⁻⁶/K) | the two theories | 28.64 − 33.31 | −4.67 |
| Volume expansion, quasi-harmonic over volume (10⁻⁶/K) | the fit's range | 31.19 − 33.31 | −2.12 |
| Grüneisen parameter, αBV/Cv | supercell, mesh and strain | 0.73 − 0.73 | 0.00 |
| Grüneisen parameter, αBV/Cv | the two theories | 4.67 × 0.0255, which is BV/Cv in 10⁶ K | 0.12 |
| Cp (J/(K mol of atoms)) | supercell, mesh and strain | 19.34 − 19.34 | 0.00 |
| Cp (J/(K mol of atoms)) | the expansion's bar | 2 × 4.69/28.64 × 0.17, which is Cp − Cv | 0.06 |
| Vibrational entropy (J/(K mol of atoms)) | supercell, mesh and strain | 19.60 − 19.60 | 0.00 |
| Static bulk modulus (GPa) | supercell, mesh and strain | 70.91 − 69.89 | 1.02 |
| Bulk modulus, quasi-harmonic over volume (GPa) | the fit's range | 67.82 − 70.61 | −2.79 |

A value's bar is the root of the sum of the squares of its changes, and at least one in the last place that is printed.

### The polymorph's values

| At 300 K | Value | Error bar | The bar covers |
| --- | --- | --- | --- |
| Volume expansion, first order (10⁻⁶/K) | 28.6 | ±4.7 | supercell, mesh and strain; the two theories |
| Volume expansion, quasi-harmonic over volume (10⁻⁶/K) | 33.3 | ±5.1 | the two theories; the fit's range |
| Grüneisen parameter, αBV/Cv | 0.73 | ±0.12 | supercell, mesh and strain; the two theories |
| Cp (J/(K mol of atoms)) | 19.34 | ±0.06 | supercell, mesh and strain; the expansion's bar |
| Vibrational entropy (J/(K mol of atoms)) | 19.60 | ±0.01 | supercell, mesh and strain |
| Static bulk modulus (GPa) | 69.9 | ±1.0 | supercell, mesh and strain |
| Bulk modulus, quasi-harmonic over volume (GPa) | 70.6 | ±2.8 | the fit's range |
| Cp (J/(g K)) | 0.504 | ±0.002 | supercell, mesh and strain; the expansion's bar |
| Debye temperature of the hot limit, from the mean square frequency (K) | 765 | not calculated | nothing |

The linear expansion of F2 at 300 K, to first order and in 10⁻⁶/K, is:

| Run | Along a | Along b | Along c | Least principal value | Middle | Greatest |
| --- | --- | --- | --- | --- | --- | --- |
| Main | 8.4 | 14.9 | 4.5 | 4.4 | 8.1 | 16.1 |
| Repeated with other settings | 8.2 | 14.5 | 4.7 | 4.7 | 7.8 | 15.7 |

No bar covers anharmonicity beyond the quasi-harmonic level or the functional's error. No separate long-range electric term is added to the phonons, so the splitting of longitudinal from transverse optical modes is missing at Γ and rough near it. Values above room temperature assume that the phase survives.

The route over volume fits a parabola to the phonons' free energy and entropy. On the same volumes, other polynomials give:

| T (K) | Fit | Volume expansion (10⁻⁶/K) | Bulk modulus (GPa) |
| --- | --- | --- | --- |
| 900 | Parabola, as above | 45.3 | 63.3 |
| 900 | Cubic | 58.8 | 47.4 |
| 900 | Quartic | 62.7 | 46.9 |

So these quasi-harmonic values hang on the fit's order, which no bar covers. The higher orders also follow the noise more, so they don't replace the parabola's.

## Thermal conductivity of the lattice of polymorph F2

The phonons here are calculated in the learned interatomic potential that was used for the structure search.

Phonons carry heat in two ways. Each mode travels as a particle until it is scattered, which gives κ = Σ c·v·v·τ/V from its heat capacity c, group velocity v and lifetime τ. Where branches lie closer together than their widths, heat also passes between them like a wave. That second part, the coherence, comes from the terms of the Green–Kubo formula that join two different branches at one wave vector, each weighted by a Lorentzian of their difference in frequency with the sum of their widths. It is negligible in simple crystals, but its share grows with temperature, and it can dominate in large or soft cells. Both need the modes' widths, and so the cubic part of the energy.

Polymorph F2's values are those of ordering F2-1 (P1, 24 atoms) alone. It stands for 100% of the weight at 300 K, which is its own and that of any other orderings that weren't calculated and are assigned to it. It is periodic, so disorder among the sites isn't included.

### Polymorph F2

The structure (24 atoms in the primitive cell) is at rest in the potential, and its harmonic constants come from a supercell of 3552 atoms.

#### How anharmonic it is

Six supercells were drawn at each temperature from the harmonic phonons' own distribution of displacements, with zero-point motion and without modes under 0.3 THz. The measure is the rms of the force that the harmonic constants miss, over the rms of the whole force. The test's supercell is smaller than the phonons', and has harmonic constants of its own. Perturbation theory is taken here to be rough where that passes 0.4.

| T (K) | All atoms | O | F | Al | Er |
| --- | --- | --- | --- | --- | --- |
| 100 | 0.191 | 0.165 | 0.198 | 0.203 | 0.203 |
| 300 | 0.232 | 0.177 | 0.257 | 0.231 | 0.265 |
| 600 | 0.323 | 0.235 | 0.351 | 0.320 | 0.373 |

#### Third-order force constants

Each atom of the primitive cell was moved by ±0.03 Å along each axis, together with each atom within 4.81 Å of it, in a supercell of 144 atoms. That took 34,704 supercells. From the force F on a third atom, Φ = −[F(+,+) − F(+,−) − F(−,+) + F(−,−)]/(4h²), where h is the step. The constants were kept for the 18,474 ordered sets of three atoms, the first in the primitive cell, that all lie within that range of one another. They should not depend on the order of the three, and averaging over the orders changed them by 0.42%. They should also sum to zero over any one atom, since moving the whole crystal costs nothing. The cut-off breaks that rule slightly, and restoring it changed them by 1.04%.

#### Widths

A mode decays into two others, or merges with one, at a rate given by the golden rule, and its width is that rate over 2π. The sum runs over a mesh of 270 wave vectors, of which 136 are distinct, with tetrahedra for the conservation of energy. Natural isotopes add a width that doesn't depend on temperature. Widths here are full widths in THz, and a lifetime is τ = 1/(2π × width). These are the optical modes at Γ. The rule fails for a mode that is wider than its frequency, and overstates the isotopes' width in a flat branch. No separate long-range electric term is added to the phonons, so the splitting of longitudinal from transverse optical modes is missing at Γ and rough near it.

| Mode | THz | Width at 100 K | 300 K | 600 K | From isotopes | Lifetime at 300 K (ps) |
| --- | --- | --- | --- | --- | --- | --- |
| 4 | 2.21 | 0.1042 | 0.3869 | 0.7945 | 0.0001 | 0.411 |
| 5 | 2.60 | 0.0164 | 0.0834 | 0.1816 | 0.0002 | 1.90 |
| 6 | 2.85 | 0.0203 | 0.0909 | 0.1922 | 0.0003 | 1.75 |
| 7 | 2.94 | 0.0331 | 0.1319 | 0.2754 | 0.0004 | 1.20 |
| 8 | 3.80 | 0.0793 | 0.2841 | 0.5856 | 0.0001 | 0.560 |
| 9 | 3.86 | 0.0354 | 0.1380 | 0.2883 | 0.0004 | 1.15 |
| 10 | 4.09 | 0.0230 | 0.1070 | 0.2290 | 0.0003 | 1.48 |
| 11 | 4.32 | 0.0208 | 0.0922 | 0.1962 | 0.0002 | 1.72 |
| 12 | 4.45 | 0.0302 | 0.1314 | 0.2808 | 0.0001 | 1.21 |
| 13 | 4.60 | 0.0465 | 0.1761 | 0.3663 | 0.0000 | 0.904 |
| 14 | 4.76 | 0.0649 | 0.2455 | 0.5122 | 0.0001 | 0.648 |
| 15 | 4.88 | 0.0375 | 0.1539 | 0.3247 | 0.0002 | 1.03 |
| 16 | 5.16 | 0.0385 | 0.1596 | 0.3371 | 0.0002 | 0.996 |
| 17 | 5.43 | 0.0628 | 0.2386 | 0.4987 | 0.0000 | 0.667 |
| 18 | 5.58 | 0.0222 | 0.0966 | 0.2072 | 0.0001 | 1.65 |
| 19 | 5.70 | 0.0504 | 0.1898 | 0.3963 | 0.0000 | 0.839 |
| 20 | 5.82 | 0.0616 | 0.2158 | 0.4488 | 0.0001 | 0.737 |
| 21 | 6.49 | 0.0398 | 0.1642 | 0.3492 | 0.0000 | 0.969 |
| 22 | 6.67 | 0.0666 | 0.2482 | 0.5211 | 0.0000 | 0.641 |
| 23 | 6.78 | 0.0634 | 0.2347 | 0.4927 | 0.0000 | 0.678 |
| 24 | 6.84 | 0.0704 | 0.2488 | 0.5179 | 0.0000 | 0.640 |
| 25 | 7.17 | 0.0618 | 0.2285 | 0.4788 | 0.0001 | 0.696 |
| 26 | 7.37 | 0.0507 | 0.1745 | 0.3624 | 0.0000 | 0.912 |
| 27 | 7.62 | 0.1111 | 0.3598 | 0.7397 | 0.0000 | 0.442 |
| 28 | 7.72 | 0.0903 | 0.3081 | 0.6398 | 0.0000 | 0.517 |
| 29 | 7.84 | 0.0929 | 0.3266 | 0.6797 | 0.0000 | 0.487 |
| 30 | 8.41 | 0.0849 | 0.2805 | 0.5807 | 0.0000 | 0.567 |
| 31 | 8.58 | 0.0759 | 0.2444 | 0.5045 | 0.0000 | 0.651 |
| 32 | 8.78 | 0.0753 | 0.2476 | 0.5141 | 0.0001 | 0.643 |
| 33 | 9.25 | 0.1192 | 0.3661 | 0.7505 | 0.0000 | 0.435 |
| 34 | 9.42 | 0.0655 | 0.2131 | 0.4419 | 0.0003 | 0.746 |
| 35 | 9.48 | 0.1142 | 0.3521 | 0.7244 | 0.0000 | 0.452 |
| 36 | 9.83 | 0.0829 | 0.2395 | 0.4887 | 0.0000 | 0.664 |
| 37 | 10.13 | 0.1593 | 0.5210 | 1.0822 | 0.0001 | 0.305 |
| 38 | 10.39 | 0.1222 | 0.3277 | 0.6567 | 0.0001 | 0.486 |
| 39 | 10.52 | 0.0999 | 0.2971 | 0.6064 | 0.0001 | 0.535 |
| 40 | 10.73 | 0.1084 | 0.2967 | 0.5980 | 0.0002 | 0.536 |
| 41 | 10.77 | 0.0921 | 0.2911 | 0.6006 | 0.0002 | 0.546 |
| 42 | 11.25 | 0.1115 | 0.3103 | 0.6276 | 0.0001 | 0.513 |
| 43 | 11.26 | 0.0820 | 0.2334 | 0.4743 | 0.0001 | 0.682 |
| 44 | 11.50 | 0.0929 | 0.2602 | 0.5265 | 0.0006 | 0.610 |
| 45 | 11.58 | 0.1016 | 0.2656 | 0.5336 | 0.0000 | 0.599 |
| 46 | 11.76 | 0.1193 | 0.3070 | 0.6109 | 0.0001 | 0.518 |
| 47 | 12.04 | 0.1170 | 0.3006 | 0.6014 | 0.0002 | 0.529 |
| 48 | 12.19 | 0.1046 | 0.2957 | 0.6021 | 0.0001 | 0.538 |
| 49 | 12.48 | 0.1505 | 0.3884 | 0.7756 | 0.0002 | 0.410 |
| 50 | 12.86 | 0.1773 | 0.4252 | 0.8375 | 0.0000 | 0.374 |
| 51 | 13.02 | 0.1477 | 0.3479 | 0.6829 | 0.0001 | 0.457 |
| 52 | 13.57 | 0.1089 | 0.2581 | 0.5063 | 0.0002 | 0.616 |
| 53 | 13.80 | 0.1022 | 0.2425 | 0.4776 | 0.0001 | 0.656 |
| 54 | 13.97 | 0.1289 | 0.3055 | 0.6000 | 0.0001 | 0.521 |
| 55 | 14.29 | 0.2141 | 0.4904 | 0.9600 | 0.0001 | 0.324 |
| 56 | 14.94 | 0.2237 | 0.4758 | 0.9150 | 0.0001 | 0.334 |
| 57 | 15.35 | 0.1966 | 0.4336 | 0.8404 | 0.0002 | 0.367 |
| 58 | 15.43 | 0.2689 | 0.5911 | 1.1412 | 0.0000 | 0.269 |
| 59 | 15.68 | 0.2470 | 0.5270 | 1.0150 | 0.0000 | 0.302 |
| 60 | 15.93 | 0.2448 | 0.5180 | 0.9975 | 0.0009 | 0.307 |
| 61 | 17.25 | 0.2329 | 0.4456 | 0.8341 | 0.0003 | 0.357 |
| 62 | 17.51 | 0.2164 | 0.4857 | 0.9413 | 0.0003 | 0.327 |
| 63 | 17.95 | 0.2549 | 0.4994 | 0.9383 | 0.0000 | 0.319 |
| 64 | 18.44 | 0.1908 | 0.4019 | 0.7728 | 0.0003 | 0.396 |
| 65 | 19.03 | 0.1267 | 0.2678 | 0.5195 | 0.0044 | 0.585 |
| 66 | 19.70 | 0.1537 | 0.3001 | 0.5639 | 0.0002 | 0.530 |
| 67 | 20.49 | 0.2562 | 0.4657 | 0.8594 | 0.0003 | 0.342 |
| 68 | 21.25 | 0.1491 | 0.2712 | 0.4995 | 0.0004 | 0.586 |
| 69 | 22.75 | 0.1480 | 0.2477 | 0.4437 | 0.0230 | 0.588 |
| 70 | 25.08 | 0.1852 | 0.2809 | 0.4846 | 0.0184 | 0.532 |
| 71 | 25.82 | 0.1937 | 0.2845 | 0.4850 | 0.0533 | 0.471 |
| 72 | 27.15 | 0.1281 | 0.1801 | 0.3007 | 0.0188 | 0.800 |

Over the whole mesh at 300 K, with the branches numbered by frequency and the means weighted by heat capacity:

| Branch | Mean THz | Heat capacity (kJ/(m³ K)) | Mean speed (km/s) | Mean width (THz) | Particle conductivity (mW/(m K)) |
| --- | --- | --- | --- | --- | --- |
| 1 | 1.55 | 49.2 | 1.328 | 0.0788 | 165.3 |
| 2 | 1.93 | 49.0 | 1.569 | 0.0607 | 241.5 |
| 3 | 2.28 | 48.9 | 1.390 | 0.0859 | 216.3 |
| 4 | 2.56 | 48.9 | 0.848 | 0.1021 | 26.9 |
| 5 | 2.82 | 48.8 | 0.722 | 0.0910 | 19.5 |
| 6 | 3.05 | 48.6 | 0.778 | 0.1002 | 24.2 |
| 7 | 3.29 | 48.5 | 0.771 | 0.1046 | 19.9 |
| 8 | 3.61 | 48.2 | 0.751 | 0.1674 | 13.5 |
| 9 | 3.85 | 48.1 | 0.642 | 0.1836 | 7.6 |
| 10 | 4.08 | 47.9 | 0.603 | 0.1638 | 7.3 |
| 11 | 4.27 | 47.7 | 0.561 | 0.1458 | 7.1 |
| 12 | 4.49 | 47.5 | 0.474 | 0.1405 | 5.5 |
| 13 | 4.73 | 47.3 | 0.603 | 0.1566 | 7.9 |
| 14 | 4.93 | 47.1 | 0.515 | 0.1356 | 6.4 |
| 15 | 5.11 | 46.9 | 0.634 | 0.1640 | 7.8 |
| 16 | 5.32 | 46.7 | 0.574 | 0.1559 | 6.2 |
| 17 | 5.51 | 46.5 | 0.532 | 0.1592 | 5.5 |
| 18 | 5.69 | 46.3 | 0.582 | 0.1828 | 5.6 |
| 19 | 5.87 | 46.1 | 0.517 | 0.1947 | 4.1 |
| 20 | 6.07 | 45.9 | 0.564 | 0.2088 | 4.8 |
| 21 | 6.34 | 45.6 | 0.503 | 0.2426 | 3.1 |
| 22 | 6.57 | 45.3 | 0.552 | 0.2702 | 3.7 |
| 23 | 6.75 | 45.1 | 0.439 | 0.2858 | 2.1 |
| 24 | 6.97 | 44.8 | 0.469 | 0.2275 | 3.0 |
| 25 | 7.15 | 44.5 | 0.466 | 0.2391 | 2.6 |
| 26 | 7.33 | 44.3 | 0.463 | 0.2257 | 2.7 |
| 27 | 7.54 | 44.0 | 0.506 | 0.2320 | 3.1 |
| 28 | 7.81 | 43.6 | 0.480 | 0.2515 | 2.5 |
| 29 | 8.09 | 43.2 | 0.522 | 0.2736 | 3.0 |
| 30 | 8.37 | 42.8 | 0.453 | 0.2737 | 2.1 |
| 31 | 8.58 | 42.5 | 0.453 | 0.2941 | 1.9 |
| 32 | 8.78 | 42.2 | 0.479 | 0.2970 | 2.1 |
| 33 | 9.07 | 41.7 | 0.572 | 0.3125 | 2.8 |
| 34 | 9.29 | 41.4 | 0.577 | 0.2912 | 3.3 |
| 35 | 9.53 | 41.0 | 0.574 | 0.3372 | 2.6 |
| 36 | 9.78 | 40.6 | 0.600 | 0.3249 | 2.8 |
| 37 | 10.03 | 40.2 | 0.632 | 0.3467 | 2.9 |
| 38 | 10.24 | 39.8 | 0.603 | 0.3152 | 3.2 |
| 39 | 10.47 | 39.5 | 0.539 | 0.2954 | 2.7 |
| 40 | 10.64 | 39.2 | 0.521 | 0.2912 | 2.4 |
| 41 | 10.82 | 38.9 | 0.586 | 0.2883 | 3.1 |
| 42 | 11.04 | 38.5 | 0.590 | 0.2991 | 2.9 |
| 43 | 11.27 | 38.1 | 0.504 | 0.2826 | 2.2 |
| 44 | 11.48 | 37.7 | 0.559 | 0.2763 | 2.7 |
| 45 | 11.78 | 37.2 | 0.478 | 0.2719 | 2.0 |
| 46 | 12.04 | 36.8 | 0.577 | 0.2838 | 2.7 |
| 47 | 12.27 | 36.3 | 0.539 | 0.3025 | 2.2 |
| 48 | 12.46 | 36.0 | 0.572 | 0.3381 | 2.2 |
| 49 | 12.68 | 35.6 | 0.489 | 0.3494 | 1.5 |
| 50 | 12.98 | 35.1 | 0.465 | 0.3826 | 1.4 |
| 51 | 13.22 | 34.6 | 0.588 | 0.3840 | 2.0 |
| 52 | 13.54 | 34.0 | 0.728 | 0.3606 | 3.3 |
| 53 | 13.85 | 33.5 | 0.558 | 0.3380 | 2.1 |
| 54 | 14.21 | 32.8 | 0.632 | 0.4073 | 2.1 |
| 55 | 14.58 | 32.1 | 0.499 | 0.3607 | 1.5 |
| 56 | 15.06 | 31.2 | 0.447 | 0.4509 | 1.0 |
| 57 | 15.30 | 30.8 | 0.384 | 0.4574 | 0.7 |
| 58 | 15.55 | 30.4 | 0.475 | 0.6092 | 0.7 |
| 59 | 15.99 | 29.5 | 0.631 | 0.5034 | 1.5 |
| 60 | 16.43 | 28.7 | 0.675 | 0.5840 | 1.5 |
| 61 | 17.29 | 27.2 | 0.544 | 0.4620 | 1.2 |
| 62 | 17.66 | 26.5 | 0.674 | 0.4476 | 1.8 |
| 63 | 18.19 | 25.6 | 0.543 | 0.4062 | 1.5 |
| 64 | 18.64 | 24.8 | 0.811 | 0.3953 | 2.6 |
| 65 | 19.16 | 23.9 | 0.821 | 0.3383 | 2.9 |
| 66 | 19.90 | 22.7 | 1.116 | 0.4091 | 4.5 |
| 67 | 20.76 | 21.3 | 1.047 | 0.3698 | 3.9 |
| 68 | 21.58 | 20.0 | 1.055 | 0.2853 | 5.0 |
| 69 | 22.83 | 18.1 | 0.563 | 0.2409 | 1.5 |
| 70 | 25.19 | 14.8 | 0.337 | 0.3383 | 0.4 |
| 71 | 25.91 | 13.9 | 0.492 | 0.3128 | 0.9 |
| 72 | 27.28 | 12.3 | 0.928 | 0.2324 | 3.1 |

The heat capacity comes to 2.74 MJ/(m³ K), and the last column to 0.926 W/(m K). The mean mode moves at 0.63 km/s and has a width of 0.26 THz, against a mean spacing between branches of 28.07/72 = 0.39 THz. Weighted by the particle conductivity, the median speed is 2.40 km/s, the median lifetime 3.3 ps and the median mean free path 8.3 nm.

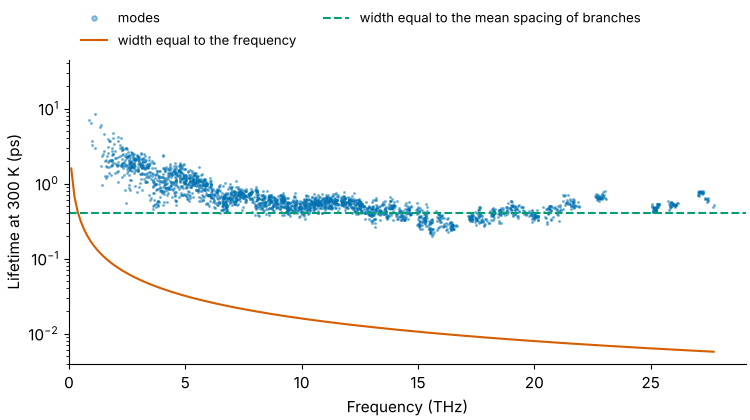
The lifetimes at 300 K of 2,500 modes of F2, picked at random from the mesh's distinct wave vectors. Modes below the dashed line overlap their neighbours, as do some above it where branches crowd. Below the solid line a mode would hardly oscillate, and none of those drawn lies there.

#### The conductivity

Conductivities are in W/(m K). x, y and z are the Cartesian axes in which the conventional cell's unit vectors are a = (1.000, 0.000, 0.000), b = (−0.039, 0.999, 0.000), c = (−0.272, −0.111, 0.956).

| T (K) | xx | yy | zz | yz | xz | xy | Mean as particles | Mean between branches | Mean in total | Width ÷ frequency, capped at 100%, mean by heat capacity |
| --- | --- | --- | --- | --- | --- | --- | --- | --- | --- | --- |
| 50 | 10.302 | 11.496 | 8.365 | −0.937 | −0.550 | 1.036 | 10.041 | 0.013 | 10.054 | 0.3% |
| 100 | 3.581 | 3.805 | 2.907 | −0.283 | −0.219 | 0.278 | 3.330 | 0.101 | 3.431 | 0.9% |
| 150 | 2.298 | 2.367 | 1.916 | −0.140 | −0.138 | 0.134 | 1.968 | 0.225 | 2.193 | 1.5% |
| 200 | 1.830 | 1.849 | 1.581 | −0.084 | −0.108 | 0.077 | 1.414 | 0.339 | 1.753 | 2.1% |
| 300 | 1.473 | 1.461 | 1.351 | −0.038 | −0.084 | 0.030 | 0.926 | 0.503 | 1.429 | 3.1% |
| 400 | 1.327 | 1.310 | 1.267 | −0.019 | −0.073 | 0.010 | 0.696 | 0.605 | 1.301 | 4.2% |
| 500 | 1.245 | 1.230 | 1.222 | −0.010 | −0.067 | −0.001 | 0.560 | 0.673 | 1.233 | 5.2% |
| 600 | 1.191 | 1.181 | 1.195 | −0.004 | −0.064 | −0.008 | 0.469 | 0.721 | 1.189 | 6.2% |
| 750 | 1.137 | 1.136 | 1.167 | 0.000 | −0.060 | −0.014 | 0.376 | 0.770 | 1.147 | 7.7% |
| 900 | 1.100 | 1.107 | 1.149 | 0.001 | −0.057 | −0.018 | 0.315 | 0.804 | 1.119 | 9.2% |

At 300 K the principal values are 1.31, 1.44 and 1.54, and the terms between branches give 35% of the mean. From 300 to 600 K the mean goes as T to the power −0.26, where particles with a classical heat capacity would give −1. The value at 50 K hangs on few modes, and is the least sure.

With the heat capacity C, the mean conductivity gives the diffusivity κ/C, which sets how fast a change of temperature spreads, and the effusivity √(κC), which sets how much heat a surface takes up.

| T (K) | κ (W/(m K)) | C (MJ/(m³ K)) | Diffusivity (mm²/s) | Effusivity (W √s/(m² K)) |
| --- | --- | --- | --- | --- |
| 100 | 3.43 | 1.11 | 3.10 | 1950 |
| 300 | 1.43 | 2.74 | 0.520 | 1980 |
| 600 | 1.19 | 3.31 | 0.359 | 1980 |

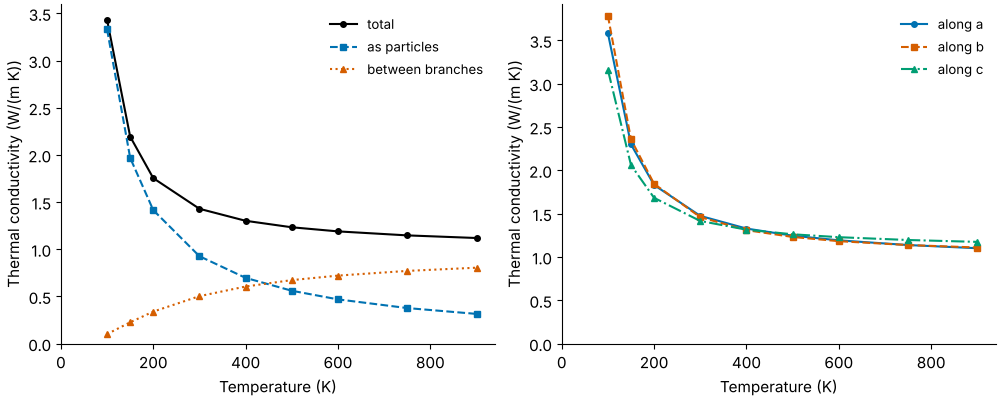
The lattice's thermal conductivity of F2, from the first run (on a mesh, with Lorentzian lines), as the mean over directions with its two parts (left), and in total along the conventional cell's axes (right).

#### Which phonons carry it

| Frequency (THz) | Particle conductivity at 300 K (mW/(m K)) |
| --- | --- |
| 0.00 to 1.40 | 325.2 |
| 1.40 to 2.81 | 335.7 |
| 2.81 to 4.21 | 82.3 |
| 4.21 to 5.62 | 45.1 |
| 5.62 to 7.02 | 26.1 |
| 7.02 to 8.42 | 15.8 |
| 8.42 to 9.83 | 15.2 |
| 9.83 to 11.23 | 18.5 |
| 11.23 to 12.64 | 13.6 |
| 12.64 to 14.04 | 10.2 |
| 14.04 to 15.44 | 5.2 |
| 15.44 to 16.85 | 3.7 |
| 16.85 to 18.25 | 4.4 |
| 18.25 to 19.66 | 6.0 |
| 19.66 to 21.06 | 7.9 |
| 21.06 to 22.47 | 5.2 |
| 22.47 to 23.87 | 1.5 |
| 23.87 to 25.27 | 0.3 |
| 25.27 to 26.68 | 0.9 |
| 26.68 to 28.08 | 3.1 |

| Mean free path up to (nm) | Share of the particle conductivity |
| --- | --- |
| 0.24 | 1.8% |
| 0.48 | 9.5% |
| 0.96 | 19.4% |
| 1.9 | 28.8% |
| 3.9 | 38.9% |
| 7.7 | 49.4% |
| 15 | 64.3% |
| 31 | 78.4% |
| 62 | 95.8% |

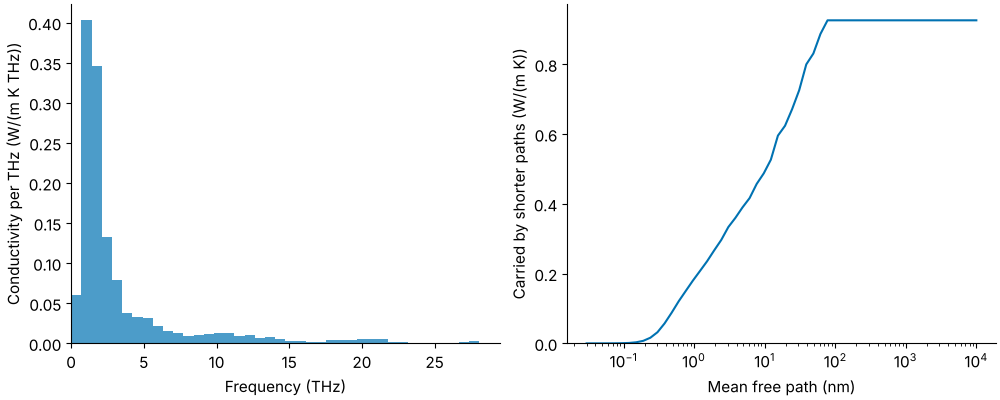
Which phonons of F2 carry the particle part of the conductivity at 300 K, by frequency (left) and accumulated over mean free path (right). Half of it comes from under 1.7 THz, and half from paths shorter than 8.3 nm.

Walls a distance L apart add a rate of about v/L to each mode. This is the mean conductivity with them, taking the terms between branches as unchanged, beside that of an isotopically pure crystal.

| T (K) | Large crystal | L = 10 nm | L = 30 nm | L = 100 nm | L = 1,000 nm | No isotopes |
| --- | --- | --- | --- | --- | --- | --- |
| 100 | 3.43 | 0.955 | 1.51 | 2.21 | 3.17 | 3.44 |
| 300 | 1.43 | 1.02 | 1.18 | 1.31 | 1.41 | 1.43 |
| 600 | 1.19 | 1.05 | 1.11 | 1.16 | 1.19 | 1.19 |

#### Convergence

At 300 K, as means over directions in W/(m K):

| Run | Wave vectors | Range of the constants (Å) | As particles | Between branches | Total |
| --- | --- | --- | --- | --- | --- |
| Main | 270 | 4.81 | 0.926 | 0.503 | 1.429 |
| Coarser mesh | 96 | 4.81 | 0.793 | 0.506 | 1.299 |
| Coarser mesh and shorter range | 96 | 3.95 | 0.822 | 0.502 | 1.324 |

The runs' differences give an error bar on the mean at 300 K. Where the finer mesh gives more, what a mesh misses is taken to go as its spacing.

| Source | Arithmetic | Change (W/(m K)) |
| --- | --- | --- |
| Mesh, carried on to an endless one | (1.429 − 1.299)/(∛(270/96) − 1) | 0.316 |
| Range of the constants | 1.324 − 1.299 | 0.025 |

The root of the sum of their squares is 0.317 W/(m K).

A finite mesh misses the longest sound waves, and relaxation times treat collisions that keep the crystal momentum as if they resisted the flow. Both tend to make the value too low, and leaving out four-phonon scattering and defects makes it too high.

### The polymorph's values

At 300 K the mean is 1.4 ± 0.3 W/(m K). That bar is the mean's alone, and covers the mesh and the range of the third-order constants, but those constants weren't tested against DFT for F2. It doesn't cover the harmonic supercell's size, four-phonon scattering, the shift of frequencies with temperature or defects, which may matter more.

At 300 K F2 conducts 1.47, 1.46 and 1.41 W/(m K) along its conventional axes a, b and c. Half of its particle part comes from mean free paths under 8.3 nm, and grains of 30 nm would bring the mean down to 1.18 W/(m K).

No separate long-range electric term is added to the phonons, so the splitting of longitudinal from transverse optical modes is missing at Γ and rough near it. The values are for a perfect crystal, and assume that the phase survives at each temperature.



## Inelastic neutron scattering of polymorph F2

The phonons here are calculated in the learned interatomic potential that was used for the structure search.

A neutron that creates a phonon loses that phonon's energy, so the scattering at each momentum transfer Q maps the spectrum. For one mode of angular frequency ω and eigenvector e, the strength is |Σ b·exp(−Q·U·Q/2)·(Q·e)/√m|²·(n + 1)·ħ/(2ω). Σ runs over the primitive cell's N atoms, b is the natural element's coherent scattering length in pymatgen's table, U the atom's mean square displacement, m its mass and n the mode's occupation. The dynamical matrix is taken at Q with the atoms' positions in its phases, so e already holds the phase factor through which the atoms interfere. S(Q, E) is the sum of the strengths in an energy bin, averaged over the directions of Q, and divided by N and by the bin's width. Modes under 0.1 THz are left out.

Polymorph F2's values are those of ordering F2-1 (P1, 24 atoms) alone. It stands for 100% of the weight at 300 K, which is its own and that of any other orderings that weren't calculated and are assigned to it. It is periodic, so disorder among the sites isn't included.

### Polymorph F2

The phonons are the learned potential's, from a supercell of 3552 atoms. In each of 40 shells of Q, 0.25 1/Å thick, 100 vectors were drawn at random. The table gives S(Q, E) in thousandths of fm² per meV and atom, averaged over ranges of Q in 1/Å. Empty rows are skipped. Below the optical modes the scattering comes from few of the vectors, and is the least sure. Warming fills the low modes, but its thermal factor also weakens every one-phonon line, so the warm spectrum can lie under the cold one at high energies.

| Energy (meV) | 20 K, Q 0 to 2 | 20 K, Q 2 to 4 | 20 K, Q 4 to 6 | 20 K, Q 6 to 8 | 20 K, Q 8 to 10 | 300 K, Q 2 to 10 |
| --- | --- | --- | --- | --- | --- | --- |
| 0.0 to 2.6 | 0.1 | 1.2 | 6.1 | 7.7 | 7.3 | 44.9 |
| 2.6 to 5.2 | 0.3 | 4.5 | 10.6 | 22.2 | 36.1 | 85.6 |
| 5.2 to 7.9 | 0.9 | 15.1 | 33.5 | 61.2 | 97.7 | 166.0 |
| 7.9 to 10.5 | 1.0 | 16.4 | 38.4 | 73.7 | 106.4 | 144.4 |
| 10.5 to 13.1 | 1.2 | 19.2 | 41.7 | 81.5 | 124.6 | 135.5 |
| 13.1 to 15.7 | 1.1 | 15.0 | 35.6 | 61.9 | 99.4 | 88.7 |
| 15.7 to 18.4 | 1.3 | 22.4 | 54.6 | 93.4 | 141.2 | 112.6 |
| 18.4 to 21.0 | 1.3 | 21.5 | 52.6 | 87.5 | 134.7 | 97.4 |
| 21.0 to 23.6 | 1.6 | 21.5 | 52.1 | 87.2 | 130.1 | 89.6 |
| 23.6 to 26.2 | 1.6 | 19.0 | 46.7 | 80.4 | 112.1 | 75.1 |
| 26.2 to 28.9 | 1.3 | 17.0 | 42.0 | 75.9 | 109.2 | 68.0 |
| 28.9 to 31.5 | 1.8 | 17.5 | 44.7 | 77.0 | 111.9 | 67.4 |
| 31.5 to 34.1 | 1.1 | 9.9 | 25.5 | 43.0 | 64.1 | 36.8 |
| 34.1 to 36.7 | 1.3 | 12.9 | 31.0 | 54.1 | 88.6 | 46.6 |
| 36.7 to 39.4 | 1.2 | 10.4 | 27.8 | 49.8 | 72.5 | 39.0 |
| 39.4 to 42.0 | 1.3 | 9.2 | 25.4 | 45.1 | 63.5 | 34.1 |
| 42.0 to 44.6 | 1.8 | 10.8 | 30.4 | 53.6 | 76.6 | 39.8 |
| 44.6 to 47.2 | 1.8 | 8.6 | 23.2 | 43.7 | 61.6 | 31.0 |
| 47.2 to 49.9 | 1.3 | 6.6 | 18.8 | 35.2 | 49.5 | 24.6 |
| 49.9 to 52.5 | 1.5 | 8.1 | 22.2 | 40.5 | 58.2 | 28.9 |
| 52.5 to 55.1 | 1.3 | 5.9 | 16.0 | 31.0 | 44.8 | 21.6 |
| 55.1 to 57.7 | 0.9 | 4.8 | 13.2 | 23.7 | 36.3 | 17.0 |
| 57.7 to 60.4 | 0.6 | 3.4 | 9.0 | 18.3 | 24.7 | 11.9 |
| 60.4 to 63.0 | 0.7 | 3.2 | 9.4 | 17.6 | 25.5 | 12.0 |
| 63.0 to 65.6 | 1.1 | 4.1 | 12.4 | 23.6 | 34.6 | 15.9 |
| 65.6 to 68.2 | 0.6 | 3.0 | 8.0 | 14.9 | 23.2 | 10.5 |
| 68.2 to 70.9 | 0.1 | 0.6 | 1.5 | 2.3 | 4.5 | 1.8 |
| 70.9 to 73.5 | 0.8 | 3.4 | 9.2 | 16.8 | 24.8 | 11.2 |
| 73.5 to 76.1 | 0.5 | 2.0 | 5.8 | 10.1 | 16.2 | 7.1 |
| 76.1 to 78.7 | 0.5 | 2.3 | 5.6 | 10.9 | 15.9 | 7.2 |
| 78.7 to 81.4 | 0.4 | 1.7 | 4.2 | 7.6 | 12.9 | 5.5 |
| 81.4 to 84.0 | 0.3 | 1.4 | 3.4 | 5.8 | 9.3 | 4.1 |
| 84.0 to 86.6 | 0.2 | 1.2 | 3.0 | 6.0 | 9.3 | 4.0 |
| 86.6 to 89.2 | 0.2 | 1.1 | 2.7 | 5.3 | 7.8 | 3.5 |
| 89.2 to 91.9 | 0.2 | 0.9 | 2.2 | 4.3 | 6.6 | 2.9 |
| 91.9 to 94.5 | 0.2 | 1.3 | 2.8 | 4.5 | 7.7 | 3.4 |
| 94.5 to 97.1 | 0.1 | 0.7 | 1.8 | 3.2 | 5.2 | 2.3 |
| 102.4 to 105.0 | 0.4 | 1.7 | 4.8 | 8.2 | 14.2 | 6.1 |
| 105.0 to 107.6 | 0.3 | 1.4 | 3.2 | 6.4 | 9.7 | 4.4 |
| 107.6 to 110.2 | 0.1 | 0.3 | 0.8 | 1.8 | 2.7 | 1.2 |
| 110.2 to 112.9 | 0.2 | 0.9 | 2.0 | 3.8 | 5.5 | 2.6 |
| 112.9 to 115.5 | 0.1 | 0.5 | 1.2 | 2.7 | 4.5 | 1.8 |
| 115.5 to 118.1 | 0.0 | 0.0 | 0.1 | 0.3 | 0.2 | 0.2 |

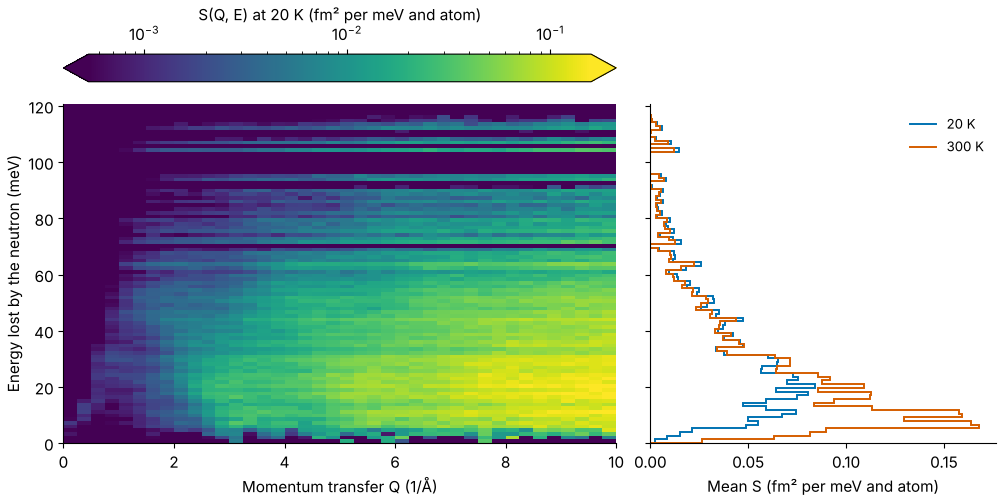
The coherent one-phonon scattering by a powder of F2 at 20 K (left, on a logarithmic scale), and its mean over Q from 2 to 10 1/Å at two temperatures (right). The speckle comes from sampling 100 vectors in each shell of Q.

These are the peaks of the mean spectrum at 20 K. A peak is a bin, 1.31 meV wide, that stands over three combined standard errors above the dip between it and any higher one. The search starts after the first bin that lies wholly above 0.1 THz, and at most the ten highest are listed.

| Energy (meV) | THz | S (fm² per meV and atom) | Standard error of S over ten batches of directions |
| --- | --- | --- | --- |
| 11.2 | 2.70 | 0.0744 | ±0.0015 |
| 17.7 | 4.28 | 0.0807 | ±0.0019 |
| 20.3 | 4.92 | 0.0841 | ±0.0023 |
| 23.0 | 5.55 | 0.0756 | ±0.0014 |
| 29.5 | 7.14 | 0.0654 | ±0.0014 |
| 34.8 | 8.41 | 0.0475 | ±0.0010 |
| 38.7 | 9.36 | 0.0425 | ±0.0009 |
| 44.0 | 10.63 | 0.0474 | ±0.0008 |
| 50.5 | 12.22 | 0.0327 | ±0.0005 |
| 63.6 | 15.39 | 0.0259 | ±0.0005 |

### Limits

The bars cover the sampling alone. Incoherent scattering, absorption, scattering by several phonons and the modes' widths are left out, as is which Q and E an instrument can reach. No separate long-range electric term is added to the phonons, so the splitting of longitudinal from transverse optical modes is missing at Γ and rough near it.

## Powder patterns and thermal motion of polymorph F2

DFT here is VASP in r²SCAN+rVV10.

The phonons here are calculated in the learned interatomic potential that was used for the structure search.

A powder pattern is how a laboratory would recognise the phase. The lines' places follow from the cell by Bragg's law, λ = 2d sin θ, and their strengths from the structure factor F = Σ f·exp(−2π² g·U·g)·exp(2πi g·r), summed over the atoms. Here g is the reciprocal vector of length 1/d, r an atom's place, U its tensor of mean square displacements, and f its scattering strength. For X-rays f starts at the atomic number and falls with sin θ/λ, and for neutrons it's a fixed length, which doesn't grow with the atomic number. Both come from standard tables for neutral, natural atoms. The wavelength is set to λ = 1.5406 Å (copper Kα₁) throughout.

Polymorph F2's values are those of ordering F2-1 (P1, 24 atoms) alone. It stands for 100% of the weight at 300 K, which is its own and that of any other orderings that weren't calculated and are assigned to it. It is periodic, so disorder among the sites isn't included.

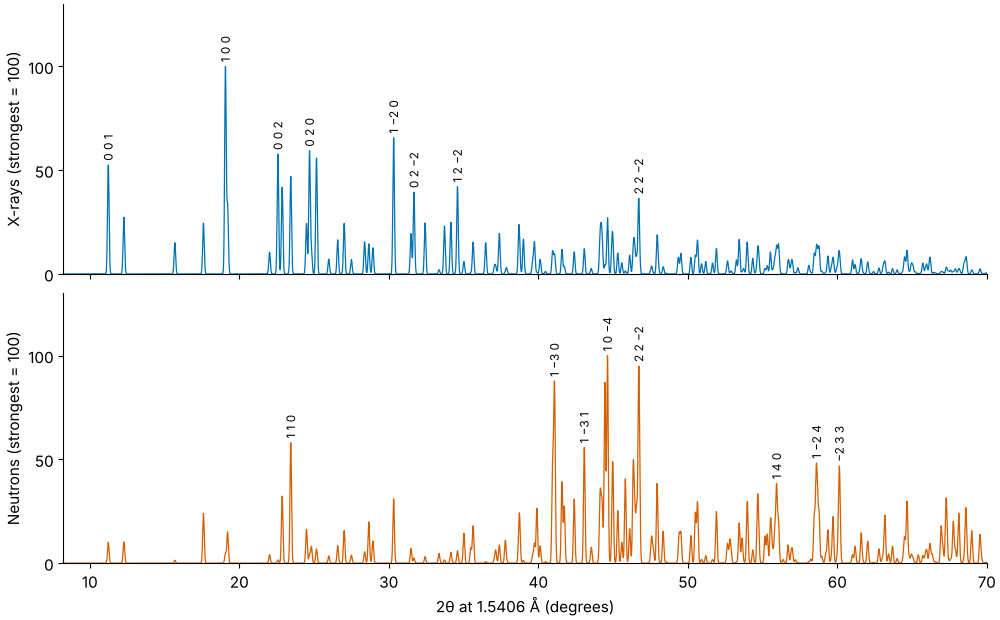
The calculated powder pattern of F2, for X-rays (top) and neutrons (bottom). Lines are given a full width of 0.12°, and some strong peaks are labelled, in the conventional cell of F2, by the reflection that adds the most at their top.

### Polymorph F2

DFT's static cell, in P1, has a = 4.829, b = 7.212 and c = 8.220 Å, with α = 95.8°, β = 106.1° and γ = 92.1°. The thermal strain comes from the learned potential's phonons in twelve strained cells. To first order it is the elastic compliance times Σ E·γ/V, where E is a mode's energy with its zero-point part, γ its Grüneisen tensor and V the volume. At 300 K that gives 0.45%, 0.61% and 0.28% along a, b and c. The cell then has a = 4.851, b = 7.256 and c = 8.243 Å, with α = 95.7°, β = 106.1° and γ = 92.1°, which is 1.4% larger in volume. The fractional coordinates are left as DFT's.

#### Thermal motion

An atom of mass m has U = Σ E·e·e*/(m·ω²), averaged over the mesh's wave vectors and summed over the branches, where E is a mode's energy with its zero-point part and e the atom's part of its eigenvector. These come from the learned potential's harmonic phonons, on a mesh of 12×8×8. A finite mesh misses a little of the longest waves' motion. At 300 K the distinct sites have the following, in Å², with B = 8π²U for the mean.

| Element and Wyckoff letter | x | y | z | Least U | Middle | Greatest | Mean U | B |
| --- | --- | --- | --- | --- | --- | --- | --- | --- |
| O a | 0.4946 | 0.5539 | 0.9370 | 0.0049 | 0.0057 | 0.0097 | 0.0068 | 0.53 |
| O a | 0.7079 | 0.3136 | 0.6642 | 0.0046 | 0.0059 | 0.0103 | 0.0069 | 0.55 |
| O a | 0.1032 | 0.0661 | 0.8394 | 0.0042 | 0.0057 | 0.0087 | 0.0062 | 0.49 |
| O a | 0.8976 | 0.3468 | 0.0374 | 0.0048 | 0.0056 | 0.0091 | 0.0065 | 0.51 |
| F a | 0.5577 | 0.9445 | 0.6512 | 0.0054 | 0.0076 | 0.0110 | 0.0080 | 0.63 |
| F a | 0.9280 | 0.6593 | 0.8141 | 0.0054 | 0.0141 | 0.0167 | 0.0121 | 0.95 |
| F a | 0.3491 | 0.6198 | 0.5672 | 0.0060 | 0.0109 | 0.0144 | 0.0105 | 0.83 |
| F a | 0.2669 | 0.8959 | 0.0993 | 0.0052 | 0.0080 | 0.0109 | 0.0080 | 0.63 |
| F a | 0.6138 | 0.0756 | 0.4092 | 0.0059 | 0.0069 | 0.0081 | 0.0070 | 0.55 |
| F a | 0.8490 | 0.4185 | 0.3571 | 0.0055 | 0.0100 | 0.0179 | 0.0111 | 0.88 |
| F a | 0.0762 | 0.1100 | 0.2691 | 0.0055 | 0.0067 | 0.0084 | 0.0069 | 0.54 |
| F a | 0.8776 | 0.7007 | 0.2170 | 0.0055 | 0.0117 | 0.0153 | 0.0108 | 0.85 |
| F a | 0.4140 | 0.5893 | 0.2663 | 0.0059 | 0.0077 | 0.0162 | 0.0099 | 0.78 |
| F a | 0.9936 | 0.8715 | 0.5482 | 0.0052 | 0.0117 | 0.0126 | 0.0098 | 0.78 |
| F a | 0.7211 | 0.9779 | 0.9943 | 0.0055 | 0.0104 | 0.0141 | 0.0100 | 0.79 |
| F a | 0.1546 | 0.2050 | 0.5697 | 0.0048 | 0.0089 | 0.0216 | 0.0118 | 0.93 |
| F a | 0.4184 | 0.2672 | 0.1445 | 0.0062 | 0.0086 | 0.0089 | 0.0079 | 0.62 |
| Al a | 0.6640 | 0.4778 | 0.1454 | 0.0042 | 0.0053 | 0.0062 | 0.0052 | 0.41 |
| Al a | 0.8736 | 0.0971 | 0.6369 | 0.0044 | 0.0048 | 0.0054 | 0.0049 | 0.38 |
| Al a | 0.0524 | 0.1192 | 0.0419 | 0.0040 | 0.0055 | 0.0059 | 0.0051 | 0.40 |
| Al a | 0.7618 | 0.4562 | 0.8516 | 0.0042 | 0.0049 | 0.0072 | 0.0054 | 0.43 |
| Er a | 0.3863 | 0.3504 | 0.4294 | 0.0036 | 0.0046 | 0.0080 | 0.0054 | 0.43 |
| Er a | 0.3458 | 0.8150 | 0.8319 | 0.0041 | 0.0050 | 0.0060 | 0.0050 | 0.40 |
| Er a | 0.2676 | 0.8468 | 0.3716 | 0.0042 | 0.0045 | 0.0068 | 0.0051 | 0.41 |

| T (K) | Mean U of O | Mean U of F | Mean U of Al | Mean U of Er |
| --- | --- | --- | --- | --- |
| 0 | 0.0028 | 0.0035 | 0.0019 | 0.0010 |
| 100 | 0.0035 | 0.0046 | 0.0026 | 0.0019 |
| 200 | 0.0049 | 0.0069 | 0.0038 | 0.0035 |
| 300 | 0.0066 | 0.0095 | 0.0052 | 0.0052 |
| 400 | 0.0084 | 0.0123 | 0.0066 | 0.0069 |
| 600 | 0.0121 | 0.0180 | 0.0096 | 0.0102 |
| 900 | 0.0177 | 0.0268 | 0.0143 | 0.0153 |

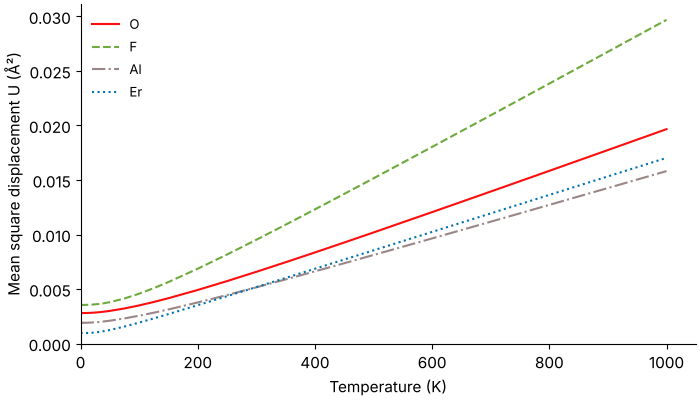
The harmonic mean square displacement along one direction in F2, averaged over directions and over each element's atoms. What remains at 0 K is zero-point motion.

#### The strongest X-ray line, worked through

For 1 0 0, d = 4.6496 Å, so 2θ = 19.07° and sin θ/λ = 0.1075 per Å. Each element's sum is over its atoms in the calculated cell of 24, and holds their phases and thermal factors.

| Element | f (electrons) | Sum, real part | Imaginary part |
| --- | --- | --- | --- |
| O | 7.14 | 0.334 | −0.919 |
| F | 8.20 | 0.355 | 0.117 |
| Al | 11.04 | 1.201 | −2.232 |
| Er | 63.32 | −1.423 | 2.458 |

Adding f times each sum gives |F| = 144.4 electrons. The line's strength is |F|² times the number of equivalent reflections, 2, times the Lorentz and polarisation factor (1 + cos²2θ)/(sin²θ·cos θ) = 69.9. Neutrons have the same form without the factor 1 + cos²2θ.

#### Lines

From 2θ = 3.1° to 70°, 224 distinct reflections reach 1% of the strongest for X-rays or for neutrons. These are the 150 strongest. Reflections that overlap are listed apart.

| h k l | d (Å) | 2θ (°) | Equivalents | X-ray F (electrons) | X-ray strength (strongest = 100) | Neutron F (fm) | Neutron strength (strongest = 100) |
| --- | --- | --- | --- | --- | --- | --- | --- |
| 0 0 1 | 7.8678 | 11.24 | 2 | 61.2 | 52.9 | 6.4 | 11.6 |
| 0 1 0 | 7.2036 | 12.28 | 2 | 48.3 | 27.5 | 7.1 | 11.9 |
| 0 1 −1 | 5.6436 | 15.69 | 2 | 45.9 | 15.1 | 3.3 | 1.6 |
| 0 1 1 | 5.0345 | 17.60 | 2 | 66.0 | 24.6 | 15.4 | 28.0 |
| 1 0 0 | 4.6496 | 19.07 | 2 | 144.4 | 100.0 | 7.4 | 5.5 |
| 1 0 −1 | 4.6148 | 19.22 | 2 | 83.1 | 32.6 | 13.3 | 17.4 |
| 1 −1 0 | 4.0323 | 22.03 | 2 | 54.5 | 10.6 | 7.9 | 4.7 |
| 0 0 2 | 3.9339 | 22.58 | 2 | 131.1 | 58.0 | 5.0 | 1.8 |
| 1 1 −1 | 3.8859 | 22.87 | 2 | 90.9 | 27.2 | 20.0 | 28.3 |
| −1 1 1 | 3.8857 | 22.87 | 2 | 67.2 | 14.9 | 11.4 | 9.2 |
| 1 1 0 | 3.7918 | 23.44 | 2 | 123.0 | 47.3 | 31.7 | 67.4 |
| 0 1 −2 | 3.6314 | 24.49 | 2 | 92.6 | 24.4 | 17.5 | 18.9 |
| 0 2 0 | 3.6018 | 24.70 | 2 | 145.3 | 59.2 | 8.9 | 4.8 |
| 1 0 1 | 3.5837 | 24.82 | 2 | 62.2 | 10.7 | 12.4 | 9.2 |
| 1 0 −2 | 3.5363 | 25.16 | 2 | 144.4 | 56.1 | 11.7 | 8.0 |
| 0 2 −1 | 3.4263 | 25.98 | 2 | 53.4 | 7.2 | 8.5 | 4.0 |
| 1 −1 1 | 3.3504 | 26.58 | 2 | 83.0 | 16.5 | 13.6 | 9.8 |
| 0 1 2 | 3.2979 | 27.02 | 2 | 102.8 | 24.5 | 18.8 | 18.2 |
| 1 1 −2 | 3.2409 | 27.50 | 2 | 55.9 | 7.0 | 9.5 | 4.4 |
| 0 2 1 | 3.1420 | 28.38 | 2 | 86.3 | 15.6 | 11.7 | 6.4 |
| −1 1 2 | 3.1118 | 28.66 | 2 | 84.5 | 14.6 | 22.4 | 23.0 |
| 1 1 1 | 3.0833 | 28.94 | 2 | 79.5 | 12.7 | 16.6 | 12.4 |
| 1 −2 0 | 2.9451 | 30.32 | 2 | 190.8 | 66.0 | 29.5 | 35.9 |
| 1 2 −1 | 2.8394 | 31.48 | 2 | 59.7 | 6.0 | 10.0 | 3.8 |
| −1 2 1 | 2.8393 | 31.48 | 2 | 90.0 | 13.5 | 10.7 | 4.4 |
| 0 2 −2 | 2.8218 | 31.68 | 2 | 154.9 | 39.6 | 8.7 | 2.8 |
| 1 2 0 | 2.7588 | 32.43 | 2 | 125.5 | 24.7 | 10.0 | 3.7 |
| 1 −2 1 | 2.6837 | 33.36 | 2 | 37.2 | 2.0 | 12.6 | 5.4 |
| 1 0 2 | 2.6557 | 33.72 | 2 | 127.0 | 23.2 | 7.4 | 1.8 |
| 1 0 −3 | 2.6236 | 34.15 | 2 | 106.9 | 16.0 | 13.1 | 5.7 |
| 0 0 3 | 2.6226 | 34.16 | 2 | 80.7 | 9.1 | 3.6 | 0.4 |
| 1 −1 2 | 2.5909 | 34.59 | 2 | 114.4 | 17.8 | 12.4 | 5.0 |
| 1 2 −2 | 2.5908 | 34.59 | 2 | 134.0 | 24.5 | 7.8 | 1.9 |
| 0 1 −3 | 2.5601 | 35.02 | 2 | 67.3 | 6.0 | 23.1 | 16.7 |
| 1 1 −3 | 2.5278 | 35.48 | 2 | 19.4 | 0.5 | 16.6 | 8.4 |
| 0 2 2 | 2.5172 | 35.64 | 2 | 109.8 | 15.4 | 26.1 | 20.7 |
| −1 2 2 | 2.4610 | 36.48 | 2 | 111.5 | 15.1 | 5.3 | 0.8 |
| 1 2 1 | 2.4179 | 37.16 | 2 | 53.1 | 3.3 | 15.6 | 6.9 |
| 1 1 2 | 2.4033 | 37.39 | 2 | 115.2 | 15.3 | 18.3 | 9.4 |
| 0 1 3 | 2.3786 | 37.79 | 2 | 23.2 | 0.6 | 21.2 | 12.3 |
| 2 0 0 | 2.3248 | 38.70 | 2 | 137.8 | 20.2 | 22.9 | 13.8 |
| −2 1 1 | 2.3217 | 38.75 | 2 | 74.1 | 5.8 | 26.6 | 18.5 |
| 2 0 −2 | 2.3074 | 39.00 | 2 | 126.7 | 16.8 | 7.6 | 1.5 |
| 2 1 −1 | 2.2729 | 39.62 | 2 | 79.2 | 6.3 | 12.7 | 4.0 |
| 1 −2 2 | 2.2663 | 39.74 | 2 | 123.4 | 15.3 | 20.9 | 10.9 |
| 2 −1 0 | 2.2573 | 39.91 | 2 | 27.6 | 0.8 | 35.1 | 30.6 |
| 0 2 −3 | 2.2456 | 40.12 | 2 | 84.7 | 7.1 | 19.8 | 9.6 |
| 1 2 −3 | 2.2019 | 40.95 | 2 | 105.6 | 10.5 | 45.4 | 48.9 |
| 2 1 −2 | 2.1974 | 41.04 | 2 | 43.6 | 1.8 | 17.1 | 6.9 |
| −2 1 2 | 2.1974 | 41.04 | 2 | 29.5 | 0.8 | 32.7 | 25.3 |
| 1 −3 0 | 2.1947 | 41.10 | 2 | 91.2 | 7.8 | 57.8 | 78.8 |
| 2 1 0 | 2.1701 | 41.58 | 2 | 114.5 | 11.9 | 44.3 | 45.2 |
| 0 3 −2 | 2.1623 | 41.74 | 2 | 63.4 | 3.6 | 37.1 | 31.5 |
| 1 3 −1 | 2.1301 | 42.40 | 2 | 72.0 | 4.5 | 27.6 | 16.9 |
| −1 3 1 | 2.1301 | 42.40 | 2 | 84.4 | 6.2 | 29.1 | 18.8 |
| 1 −3 1 | 2.0982 | 43.08 | 2 | 120.7 | 12.2 | 54.6 | 64.6 |
| 1 3 0 | 2.0772 | 43.54 | 2 | 53.8 | 2.4 | 16.6 | 5.9 |
| 2 0 −3 | 2.0511 | 44.12 | 2 | 109.0 | 9.4 | 29.0 | 17.5 |
| 1 0 3 | 2.0497 | 44.15 | 2 | 74.5 | 4.4 | 28.5 | 16.9 |
| −1 2 3 | 2.0477 | 44.19 | 2 | 136.3 | 14.7 | 25.6 | 13.6 |
| 2 −1 1 | 2.0443 | 44.27 | 2 | 111.7 | 9.8 | 34.8 | 25.0 |
| 1 −1 3 | 2.0363 | 44.46 | 2 | 65.2 | 3.3 | 69.9 | 100.0 |
| 1 0 −4 | 2.0290 | 44.62 | 2 | 135.4 | 14.2 | 59.0 | 70.8 |
| 1 2 2 | 2.0285 | 44.64 | 2 | 130.4 | 13.2 | 47.4 | 45.7 |
| 2 −2 0 | 2.0162 | 44.92 | 2 | 116.7 | 10.4 | 21.8 | 9.6 |
| 0 2 3 | 2.0136 | 44.98 | 2 | 136.1 | 14.1 | 50.8 | 51.8 |
| 1 1 −4 | 1.9996 | 45.32 | 2 | 116.3 | 10.1 | 38.5 | 29.3 |
| 2 1 −3 | 1.9884 | 45.59 | 2 | 85.8 | 5.4 | 24.3 | 11.6 |
| 2 2 −1 | 1.9787 | 45.82 | 2 | 44.9 | 1.5 | 49.2 | 47.1 |
| 0 0 4 | 1.9669 | 46.11 | 2 | 112.7 | 9.1 | 31.6 | 19.2 |
| −2 1 3 | 1.9574 | 46.35 | 2 | 111.7 | 8.9 | 50.7 | 49.1 |
| 0 1 −4 | 1.9550 | 46.41 | 2 | 114.3 | 9.3 | 24.6 | 11.5 |
| 0 3 2 | 1.9528 | 46.46 | 2 | 100.0 | 7.1 | 33.5 | 21.3 |
| 2 1 1 | 1.9483 | 46.58 | 2 | 103.2 | 7.5 | 39.2 | 29.0 |
| 2 2 −2 | 1.9429 | 46.71 | 2 | 175.1 | 21.4 | 56.8 | 60.7 |
| −2 2 2 | 1.9429 | 46.72 | 2 | 133.7 | 12.5 | 40.1 | 30.2 |
| −1 3 2 | 1.9408 | 46.77 | 2 | 79.6 | 4.4 | 40.2 | 30.3 |
| −1 1 4 | 1.9095 | 47.58 | 2 | 73.8 | 3.6 | 27.6 | 13.9 |
| 1 3 1 | 1.9053 | 47.69 | 2 | 25.7 | 0.4 | 20.1 | 7.4 |
| 2 2 0 | 1.8959 | 47.95 | 2 | 161.9 | 17.3 | 49.4 | 43.9 |
| 0 3 −3 | 1.8812 | 48.34 | 2 | 54.4 | 1.9 | 28.5 | 14.4 |
| 0 1 4 | 1.8447 | 49.36 | 2 | 109.3 | 7.4 | 10.6 | 1.9 |
| 1 3 −3 | 1.8426 | 49.42 | 2 | 48.3 | 1.4 | 29.6 | 14.9 |
| 1 2 −4 | 1.8386 | 49.54 | 2 | 126.8 | 9.8 | 30.9 | 16.3 |
| 0 2 −4 | 1.8157 | 50.21 | 2 | 116.3 | 8.0 | 30.4 | 15.4 |
| 2 2 −3 | 1.8057 | 50.50 | 2 | 122.8 | 8.8 | 41.1 | 27.8 |
| 0 4 0 | 1.8009 | 50.65 | 2 | 151.9 | 13.4 | 40.5 | 26.9 |
| 0 4 −1 | 1.8008 | 50.65 | 2 | 70.0 | 2.8 | 20.6 | 7.0 |
| 2 −1 2 | 1.7828 | 51.20 | 2 | 103.1 | 6.0 | 16.1 | 4.2 |
| −2 2 3 | 1.7600 | 51.91 | 2 | 149.5 | 12.3 | 42.8 | 28.8 |
| −2 3 1 | 1.7365 | 52.67 | 2 | 96.0 | 4.9 | 23.7 | 8.6 |
| 2 2 1 | 1.7321 | 52.81 | 2 | 12.8 | 0.1 | 27.7 | 11.7 |
| 2 −3 0 | 1.7295 | 52.90 | 2 | 52.1 | 1.4 | 19.0 | 5.5 |
| 1 −4 0 | 1.7188 | 53.25 | 2 | 114.6 | 6.8 | 6.2 | 0.6 |
| 0 4 1 | 1.7135 | 53.43 | 2 | 106.6 | 5.8 | 25.6 | 9.8 |
| 0 4 −2 | 1.7132 | 53.44 | 2 | 145.9 | 10.9 | 29.1 | 12.7 |
| −1 3 3 | 1.7077 | 53.62 | 2 | 39.8 | 0.8 | 30.5 | 13.9 |
| 2 1 2 | 1.6980 | 53.96 | 2 | 144.9 | 10.6 | 33.3 | 16.4 |
| 1 2 3 | 1.6968 | 54.00 | 2 | 100.7 | 5.1 | 34.8 | 17.9 |
| 1 3 2 | 1.6868 | 54.34 | 2 | 124.2 | 7.6 | 22.5 | 7.4 |
| 1 4 −1 | 1.6777 | 54.66 | 2 | 84.8 | 3.5 | 42.6 | 26.3 |
| 2 3 −1 | 1.6765 | 54.70 | 2 | 93.4 | 4.3 | 24.0 | 8.3 |
| 2 −2 2 | 1.6752 | 54.75 | 2 | 106.0 | 5.5 | 23.7 | 8.1 |
| −2 3 2 | 1.6637 | 55.16 | 2 | 43.9 | 0.9 | 29.7 | 12.6 |
| 1 −3 3 | 1.6595 | 55.31 | 2 | 91.9 | 4.0 | 33.7 | 16.1 |
| 1 −1 4 | 1.6537 | 55.53 | 2 | 149.5 | 10.5 | 37.7 | 20.1 |
| 1 0 4 | 1.6517 | 55.60 | 2 | 18.6 | 0.2 | 28.2 | 11.2 |
| 0 2 4 | 1.6489 | 55.70 | 2 | 66.1 | 2.0 | 20.1 | 5.7 |
| 2 −3 1 | 1.6456 | 55.82 | 2 | 123.5 | 7.1 | 36.1 | 18.3 |
| 1 4 0 | 1.6425 | 55.94 | 2 | 165.6 | 12.7 | 54.7 | 41.8 |
| 1 4 −2 | 1.6392 | 56.06 | 2 | 161.5 | 12.0 | 40.1 | 22.4 |
| 1 3 −4 | 1.6220 | 56.71 | 2 | 97.5 | 4.3 | 27.3 | 10.2 |
| 0 3 −4 | 1.6146 | 56.99 | 2 | 111.5 | 5.5 | 22.2 | 6.7 |
| 1 −4 2 | 1.5776 | 58.45 | 2 | 151.0 | 9.6 | 43.5 | 24.7 |
| 0 1 −5 | 1.5753 | 58.55 | 2 | 53.4 | 1.2 | 23.8 | 7.4 |
| 1 −2 4 | 1.5746 | 58.58 | 2 | 107.5 | 4.8 | 38.8 | 19.6 |
| −3 1 2 | 1.5744 | 58.59 | 2 | 44.3 | 0.8 | 25.0 | 8.1 |
| 0 0 5 | 1.5736 | 58.62 | 2 | 114.0 | 5.4 | 33.5 | 14.6 |
| −1 4 2 | 1.5725 | 58.66 | 2 | 114.9 | 5.5 | 42.9 | 23.8 |
| 1 1 4 | 1.5695 | 58.79 | 2 | 158.8 | 10.5 | 43.2 | 24.2 |
| −2 2 4 | 1.5559 | 59.35 | 2 | 70.8 | 2.0 | 20.7 | 5.5 |
| 3 1 −1 | 1.5553 | 59.38 | 2 | 130.3 | 6.9 | 32.7 | 13.6 |
| 1 2 −5 | 1.5473 | 59.71 | 2 | 133.9 | 7.2 | 45.1 | 25.6 |
| 2 −1 3 | 1.5389 | 60.07 | 2 | 70.4 | 2.0 | 21.0 | 5.5 |
| 3 0 −3 | 1.5383 | 60.10 | 2 | 119.5 | 5.6 | 41.4 | 21.4 |
| −2 3 3 | 1.5371 | 60.15 | 2 | 86.0 | 2.9 | 41.8 | 21.9 |
| 3 −1 0 | 1.5366 | 60.17 | 2 | 87.1 | 3.0 | 36.8 | 16.9 |
| 2 0 −5 | 1.5173 | 61.02 | 2 | 133.3 | 6.8 | 19.7 | 4.7 |
| 2 −3 2 | 1.5135 | 61.19 | 2 | 109.3 | 4.5 | 28.0 | 9.5 |
| 3 1 −3 | 1.5044 | 61.60 | 2 | 81.9 | 2.5 | 21.0 | 5.3 |
| −3 1 3 | 1.5043 | 61.60 | 2 | 101.7 | 3.9 | 28.6 | 9.9 |
| 3 1 0 | 1.4946 | 62.05 | 2 | 106.9 | 4.2 | 28.3 | 9.6 |
| −3 2 2 | 1.4789 | 62.78 | 2 | 89.5 | 2.9 | 26.2 | 8.1 |
| −2 4 1 | 1.4704 | 63.18 | 2 | 113.1 | 4.5 | 42.4 | 20.9 |
| 2 1 3 | 1.4703 | 63.19 | 2 | 60.9 | 1.3 | 21.5 | 5.4 |
| 1 −3 4 | 1.4440 | 64.48 | 2 | 114.3 | 4.4 | 24.5 | 6.8 |
| 0 3 4 | 1.4430 | 64.53 | 2 | 117.2 | 4.6 | 25.9 | 7.5 |
| 3 −1 1 | 1.4404 | 64.66 | 2 | 113.7 | 4.3 | 36.8 | 15.2 |
| −1 2 5 | 1.4401 | 64.67 | 2 | 138.7 | 6.5 | 34.5 | 13.4 |
| 3 2 −3 | 1.4147 | 65.98 | 2 | 82.1 | 2.2 | 24.0 | 6.3 |
| −3 1 4 | 1.3967 | 66.94 | 2 | 61.8 | 1.2 | 43.4 | 20.2 |
| 3 1 1 | 1.3945 | 67.06 | 2 | 53.6 | 0.9 | 28.8 | 8.9 |
| 0 3 −5 | 1.3909 | 67.26 | 2 | 48.6 | 0.7 | 41.3 | 18.1 |
| −2 3 4 | 1.3901 | 67.30 | 2 | 47.0 | 0.7 | 38.3 | 15.6 |
| 3 −2 1 | 1.3818 | 67.76 | 2 | 59.7 | 1.1 | 46.7 | 23.0 |
| 2 4 0 | 1.3794 | 67.90 | 2 | 91.2 | 2.5 | 26.8 | 7.5 |
| 1 5 −1 | 1.3753 | 68.13 | 2 | 71.5 | 1.5 | 51.1 | 27.3 |
| 1 0 −6 | 1.3671 | 68.59 | 2 | 55.5 | 0.9 | 51.8 | 27.7 |
| 2 2 3 | 1.3602 | 68.99 | 2 | 76.6 | 1.7 | 41.9 | 18.1 |
| 1 5 0 | 1.3507 | 69.54 | 2 | 93.0 | 2.5 | 39.4 | 15.7 |

### Limits

Texture, absorption, anomalous scattering and diffuse scattering are left out. Each ordering is periodic, so lines that come only from its order would be weaker, broader or absent in a disordered sample. No separate long-range electric term is added to the phonons, so the splitting of longitudinal from transverse optical modes is missing at Γ and rough near it.

## Local structure and the atoms' vibrations of polymorph F2

The phonons here are calculated in the learned interatomic potential that was used for the structure search.

Total scattering and X-ray absorption fine structure see distances between atoms, blurred by vibration. Neighbours tend to move together, so the blur is less than their separate motions would give. For two atoms joined by the unit vector d, the mean square relative displacement is σ² = d·U₁·d + d·U₂·d − 2⟨(d·u₁)(d·u₂)⟩, where U is an atom's own mean square displacement and the last term is summed over all the phonons with their phases.

Polymorph F2's values are those of ordering F2-1 (P1, 24 atoms) alone. It stands for 100% of the weight at 300 K, which is its own and that of any other orderings that weren't calculated and are assigned to it. It is periodic, so disorder among the sites isn't included.

### Polymorph F2

The phonons are the learned potential's, from a supercell of 3552 atoms and a mesh of 12×8×8 wave vectors. Distances are those of its static structure, with no thermal expansion.

#### Near contacts

Each row is a set of contacts that symmetry makes equal, in the first shell of its two elements. Two elements are listed if their shortest distance is within 1.25 times the larger of their nearest-neighbour distances. A shell ends at the widest gap in their distances that begins within 1.35 times the shortest. σ² is in Å². The last column is the share of the two atoms' separate motion at 300 K that their moving together removes.

| Pair | Length (Å) | In the primitive cell | σ² at 20 K | σ² at 100 K | σ² at 200 K | σ² at 300 K | σ² at 450 K | σ² at 600 K | Correlation |
| --- | --- | --- | --- | --- | --- | --- | --- | --- | --- |
| Al–O | 1.712 | 1 | 0.0020 | 0.0020 | 0.0020 | 0.0021 | 0.0024 | 0.0027 | 76% |
| Al–O | 1.755 | 1 | 0.0022 | 0.0022 | 0.0023 | 0.0024 | 0.0028 | 0.0033 | 72% |
| Al–O | 1.759 | 1 | 0.0023 | 0.0023 | 0.0023 | 0.0025 | 0.0029 | 0.0034 | 76% |
| Al–O | 1.762 | 1 | 0.0023 | 0.0023 | 0.0024 | 0.0026 | 0.0030 | 0.0035 | 77% |
| Al–O | 1.766 | 1 | 0.0023 | 0.0023 | 0.0024 | 0.0026 | 0.0030 | 0.0036 | 72% |
| Al–O | 1.807 | 1 | 0.0025 | 0.0026 | 0.0027 | 0.0029 | 0.0035 | 0.0042 | 72% |
| Al–O | 1.821 | 1 | 0.0026 | 0.0026 | 0.0028 | 0.0031 | 0.0038 | 0.0046 | 70% |
| Al–O | 1.831 | 1 | 0.0027 | 0.0028 | 0.0029 | 0.0032 | 0.0039 | 0.0048 | 67% |
| Al–O | 1.849 | 1 | 0.0028 | 0.0028 | 0.0030 | 0.0034 | 0.0041 | 0.0050 | 67% |
| Er–O | 2.174 | 1 | 0.0024 | 0.0025 | 0.0029 | 0.0035 | 0.0046 | 0.0058 | 69% |
| Er–O | 2.219 | 1 | 0.0026 | 0.0027 | 0.0031 | 0.0038 | 0.0051 | 0.0064 | 64% |
| Er–O | 2.224 | 1 | 0.0024 | 0.0026 | 0.0031 | 0.0038 | 0.0050 | 0.0063 | 61% |
| Al–F | 1.731 | 1 | 0.0023 | 0.0023 | 0.0024 | 0.0026 | 0.0031 | 0.0037 | 77% |
| Al–F | 1.780 | 1 | 0.0026 | 0.0026 | 0.0028 | 0.0031 | 0.0039 | 0.0047 | 69% |
| Al–F | 1.783 | 1 | 0.0027 | 0.0027 | 0.0029 | 0.0032 | 0.0040 | 0.0049 | 72% |
| Al–F | 1.816 | 1 | 0.0029 | 0.0030 | 0.0033 | 0.0038 | 0.0048 | 0.0060 | 63% |
| Al–F | 1.822 | 1 | 0.0030 | 0.0031 | 0.0033 | 0.0038 | 0.0049 | 0.0061 | 66% |
| Al–F | 1.839 | 1 | 0.0030 | 0.0031 | 0.0035 | 0.0041 | 0.0053 | 0.0067 | 57% |
| Al–F | 1.885 | 1 | 0.0035 | 0.0036 | 0.0041 | 0.0049 | 0.0065 | 0.0083 | 55% |
| Al–F | 1.889 | 1 | 0.0035 | 0.0037 | 0.0043 | 0.0052 | 0.0069 | 0.0088 | 51% |
| Al–F | 1.893 | 1 | 0.0037 | 0.0039 | 0.0046 | 0.0057 | 0.0076 | 0.0097 | 52% |
| Al–F | 1.908 | 1 | 0.0037 | 0.0038 | 0.0046 | 0.0056 | 0.0076 | 0.0096 | 50% |
| Al–F | 1.937 | 1 | 0.0039 | 0.0040 | 0.0048 | 0.0060 | 0.0080 | 0.0103 | 44% |
| Al–F | 1.955 | 1 | 0.0043 | 0.0047 | 0.0061 | 0.0079 | 0.0109 | 0.0141 | 35% |
| Al–F | 1.999 | 1 | 0.0053 | 0.0059 | 0.0079 | 0.0105 | 0.0148 | 0.0193 | 22% |
| Er–F | 2.147 | 1 | 0.0023 | 0.0024 | 0.0028 | 0.0034 | 0.0045 | 0.0058 | 70% |
| Er–F | 2.166 | 1 | 0.0022 | 0.0024 | 0.0029 | 0.0036 | 0.0049 | 0.0062 | 64% |
| Er–F | 2.179 | 1 | 0.0024 | 0.0025 | 0.0030 | 0.0037 | 0.0050 | 0.0064 | 68% |
| Er–F | 2.204 | 1 | 0.0028 | 0.0029 | 0.0035 | 0.0044 | 0.0060 | 0.0077 | 60% |
| Er–F | 2.216 | 1 | 0.0026 | 0.0028 | 0.0034 | 0.0043 | 0.0059 | 0.0076 | 62% |
| Er–F | 2.232 | 1 | 0.0028 | 0.0031 | 0.0038 | 0.0049 | 0.0068 | 0.0087 | 63% |
| Er–F | 2.242 | 1 | 0.0026 | 0.0028 | 0.0035 | 0.0044 | 0.0061 | 0.0078 | 61% |
| Er–F | 2.256 | 1 | 0.0029 | 0.0031 | 0.0038 | 0.0048 | 0.0066 | 0.0086 | 59% |
| Er–F | 2.295 | 1 | 0.0029 | 0.0031 | 0.0041 | 0.0053 | 0.0073 | 0.0094 | 47% |
| Er–F | 2.299 | 1 | 0.0031 | 0.0033 | 0.0043 | 0.0056 | 0.0077 | 0.0100 | 56% |
| Er–F | 2.300 | 1 | 0.0032 | 0.0036 | 0.0048 | 0.0064 | 0.0090 | 0.0117 | 35% |
| Er–F | 2.301 | 1 | 0.0032 | 0.0034 | 0.0044 | 0.0058 | 0.0081 | 0.0104 | 50% |
| Er–F | 2.321 | 1 | 0.0035 | 0.0038 | 0.0051 | 0.0067 | 0.0095 | 0.0124 | 48% |
| Er–F | 2.332 | 1 | 0.0033 | 0.0038 | 0.0053 | 0.0070 | 0.0100 | 0.0130 | 33% |
| Er–F | 2.338 | 1 | 0.0034 | 0.0037 | 0.0049 | 0.0064 | 0.0090 | 0.0117 | 43% |
| Er–F | 2.373 | 1 | 0.0044 | 0.0052 | 0.0077 | 0.0106 | 0.0152 | 0.0200 | 23% |
| Er–F | 2.391 | 1 | 0.0039 | 0.0045 | 0.0064 | 0.0088 | 0.0125 | 0.0164 | 29% |
| Er–F | 2.427 | 1 | 0.0057 | 0.0082 | 0.0135 | 0.0193 | 0.0283 | 0.0374 | 21% |
| Er–F | 2.429 | 1 | 0.0040 | 0.0047 | 0.0067 | 0.0091 | 0.0130 | 0.0171 | 32% |
| Er–F | 2.531 | 1 | 0.0044 | 0.0060 | 0.0094 | 0.0132 | 0.0191 | 0.0252 | 5% |
| Er–F | 2.580 | 1 | 0.0053 | 0.0070 | 0.0111 | 0.0157 | 0.0229 | 0.0302 | 10% |
| Er–F | 2.703 | 1 | 0.0065 | 0.0114 | 0.0200 | 0.0291 | 0.0430 | 0.0570 | −22% |

Where a shell is narrow, a measurement sees its thermal σ² and the static variance of its lengths added together. By kind, and split at any gap of over 0.2 Å, these are:

| Pair | Contacts in the primitive cell | Mean length (Å) | Static variance (Å²) | Thermal σ² at 20 K (Å²) | At 300 K | Range of lengths (Å) | Range of σ² at 300 K |
| --- | --- | --- | --- | --- | --- | --- | --- |
| Al–O | 9 | 1.785 | 0.0018 | 0.0024 | 0.0028 | 1.712 to 1.849 | 0.0021 to 0.0034 |
| Er–O | 3 | 2.206 | 0.0005 | 0.0025 | 0.0037 | 2.174 to 2.224 | 0.0035 to 0.0038 |
| Al–F | 13 | 1.864 | 0.0055 | 0.0034 | 0.0051 | 1.731 to 1.999 | 0.0026 to 0.0105 |
| Er–F | 22 | 2.330 | 0.0184 | 0.0035 | 0.0083 | 2.147 to 2.703 | 0.0034 to 0.0291 |

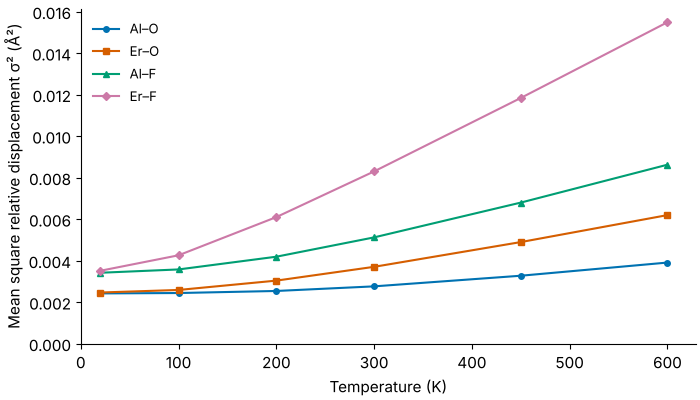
The mean σ² of each kind of near contact in F2. A stiff bond has a small value that rises slowly.

#### Pair distribution

Every pair within 13.5 Å adds a Gaussian of variance σ² at its distance. With ρᵢⱼ(r) the pairs of two elements per Å and per atom, each counted from both of its atoms, ρ the atoms per Å³ and w an element's weight, G(r) = Σ wᵢ·wⱼ·ρᵢⱼ(r)/(⟨w⟩²·r) − 4πr·ρ. Here ρ = 1/11.596. For X-rays w is taken as the atomic number, and for neutrons it is the natural element's scattering length in pymatgen's table. At 300 K, in 1/Å²:

| r (Å) | X-rays | neutrons |
| --- | --- | --- |
| 1.20 | −1.30 | −1.30 |
| 1.30 | −1.41 | −1.41 |
| 1.40 | −1.52 | −1.52 |
| 1.50 | −1.63 | −1.63 |
| 1.60 | −1.71 | −1.70 |
| 1.70 | −1.07 | −0.55 |
| 1.80 | −0.23 | 0.87 |
| 1.90 | −1.07 | −0.50 |
| 2.00 | −1.76 | −1.60 |
| 2.10 | −0.30 | −0.87 |
| 2.20 | 3.71 | 1.83 |
| 2.30 | 3.09 | 1.80 |
| 2.40 | 0.89 | 1.51 |
| 2.50 | −0.31 | 1.94 |
| 2.60 | −0.88 | 1.82 |
| 2.70 | −1.44 | 1.46 |
| 2.80 | −1.89 | 0.68 |
| 2.90 | −2.26 | −0.26 |
| 3.00 | −2.44 | −0.91 |
| 3.10 | −2.09 | −1.01 |
| 3.20 | −1.34 | −1.37 |
| 3.30 | −1.03 | −1.79 |
| 3.40 | −0.64 | −1.55 |
| 3.50 | −0.54 | −0.96 |
| 3.60 | 0.96 | −0.16 |
| 3.70 | 3.90 | 0.44 |
| 3.80 | 3.64 | 0.06 |
| 3.90 | 0.77 | −0.60 |
| 4.00 | −1.10 | −0.99 |
| 4.10 | −1.83 | −0.64 |
| 4.20 | −1.56 | 0.21 |
| 4.30 | −1.10 | 0.75 |
| 4.40 | −0.01 | 0.89 |
| 4.50 | 1.86 | 0.90 |
| 4.60 | 2.12 | 1.13 |
| 4.70 | 1.14 | 1.21 |
| 4.80 | 2.27 | 1.73 |
| 4.90 | 2.68 | 1.87 |
| 5.00 | −0.23 | 0.62 |
| 5.10 | −1.98 | −0.09 |
| 5.20 | −1.75 | −0.36 |
| 5.30 | −0.87 | −0.99 |
| 5.40 | −0.62 | −1.50 |
| 5.50 | −0.56 | −1.39 |
| 5.60 | 1.62 | −0.56 |
| 5.70 | 1.82 | −0.12 |
| 5.80 | 0.35 | −0.28 |
| 5.90 | −0.67 | −0.60 |
| 6.00 | −1.64 | −0.82 |
| 6.10 | −1.87 | −0.87 |
| 6.20 | −1.44 | −0.82 |
| 6.30 | −0.81 | −0.49 |
| 6.40 | 0.11 | 0.32 |
| 6.50 | 1.60 | 1.32 |
| 6.60 | 2.49 | 1.63 |
| 6.70 | 1.38 | 1.11 |
| 6.80 | 0.46 | 0.84 |
| 6.90 | −0.32 | 0.71 |
| 7.00 | −1.13 | 0.42 |
| 7.10 | −1.29 | 0.22 |
| 7.20 | 0.48 | 0.40 |
| 7.30 | 0.75 | 0.21 |
| 7.40 | −1.46 | −0.61 |
| 7.50 | −1.71 | −1.25 |
| 7.60 | −0.95 | −1.35 |
| 7.70 | −0.94 | −1.08 |
| 7.80 | −1.79 | −1.07 |
| 7.90 | −2.24 | −1.32 |
| 8.00 | −2.24 | −1.18 |

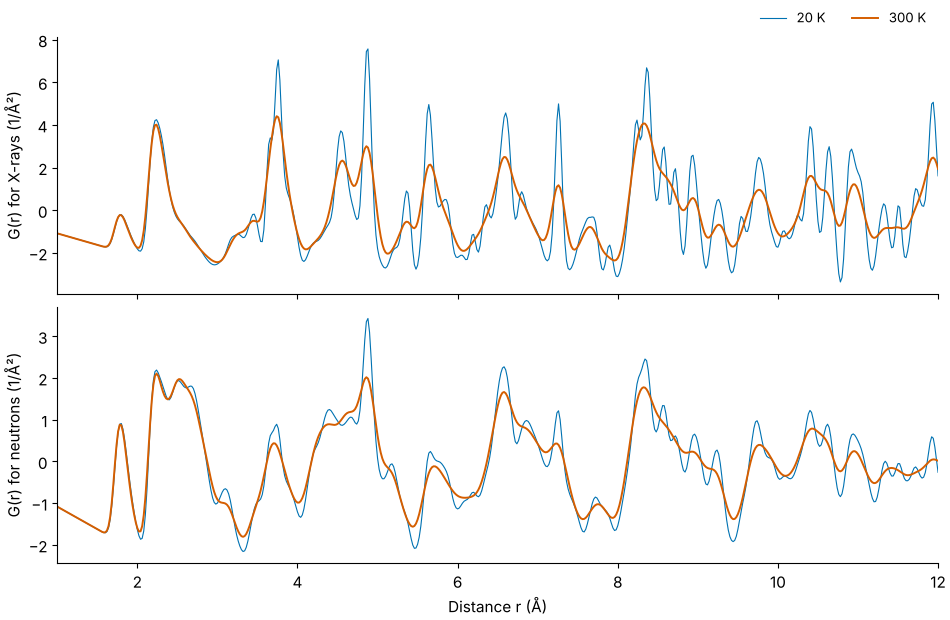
The reduced pair distribution function of F2 at 20 and 300 K, weighted for X-rays and for neutrons. The peaks' widths come from harmonic vibration alone, with no instrument's blur.

#### Kinetic energies and isotopes

An atom's kinetic energy K is half of its share of every mode's energy, and its mean force constant is its mass times its mean square angular frequency. K exceeds the classical 3kT/2 by an amount that, when hot, goes as the force constant over the mass, so among one element's sites the stiffest draws the heavy isotopes most. Modes too soft to count elsewhere are given their classical energy here. For a nominal isotope one unit heavier than the element's mean mass m, whether or not it has one, ln β = (K/kT − 3/2)/(m + 1), to first order in the mass. For the first site below at 300 K that is (58.007/25.852 − 1.5)/(16.00 + 1) = 43.76×10⁻³. Between two phases at equilibrium the difference of their 1000 ln β is the vibrational part of the fractionation, per thousand. In the heaviest elements the nucleus's size matters more.

| Element | Atoms | Nearest neighbour (Å) | K at 20 K (meV) | K at 300 K | K at 600 K | Force constant (N/m) | 1000 ln β at 300 K | At 600 K |
| --- | --- | --- | --- | --- | --- | --- | --- | --- |
| O | 1 | 1.762 | 46.836 | 58.007 | 88.218 | 282 | 43.76 | 12.13 |
| O | 1 | 1.712 | 49.412 | 60.279 | 89.731 | 325 | 48.93 | 13.85 |
| O | 1 | 1.755 | 49.582 | 60.247 | 89.675 | 323 | 48.85 | 13.79 |
| O | 1 | 1.759 | 49.915 | 60.519 | 89.803 | 326 | 49.47 | 13.93 |
| F | 1 | 1.889 | 30.375 | 47.326 | 82.043 | 138 | 16.53 | 4.34 |
| F | 1 | 1.731 | 28.808 | 47.837 | 82.466 | 153 | 17.52 | 4.75 |
| F | 1 | 2.204 | 25.516 | 44.966 | 80.769 | 98 | 11.97 | 3.11 |
| F | 1 | 1.999 | 28.477 | 46.239 | 81.452 | 119 | 14.43 | 3.77 |
| F | 1 | 1.937 | 32.312 | 47.970 | 82.365 | 147 | 17.78 | 4.65 |
| F | 1 | 1.816 | 29.297 | 47.168 | 81.985 | 136 | 16.23 | 4.28 |
| F | 1 | 1.839 | 34.481 | 49.376 | 83.154 | 172 | 20.50 | 5.41 |
| F | 1 | 1.822 | 30.023 | 47.772 | 82.333 | 147 | 17.40 | 4.62 |
| F | 1 | 1.908 | 31.119 | 47.807 | 82.303 | 146 | 17.46 | 4.59 |
| F | 1 | 1.885 | 30.125 | 47.267 | 82.009 | 136 | 16.42 | 4.31 |
| F | 1 | 1.783 | 30.128 | 47.947 | 82.453 | 151 | 17.73 | 4.74 |
| F | 1 | 1.780 | 31.508 | 48.810 | 82.942 | 167 | 19.40 | 5.21 |
| F | 1 | 1.893 | 30.965 | 47.554 | 82.163 | 141 | 16.97 | 4.46 |
| Al | 1 | 1.816 | 40.901 | 53.674 | 85.614 | 355 | 20.59 | 5.57 |
| Al | 1 | 1.766 | 42.340 | 54.556 | 86.137 | 379 | 21.81 | 5.93 |
| Al | 1 | 1.755 | 41.249 | 54.084 | 85.906 | 370 | 21.16 | 5.77 |
| Al | 1 | 1.712 | 45.426 | 57.913 | 88.335 | 484 | 26.45 | 7.45 |
| Er | 1 | 2.166 | 13.112 | 40.791 | 78.592 | 278 | 0.46 | 0.12 |
| Er | 1 | 2.179 | 12.776 | 40.662 | 78.524 | 259 | 0.43 | 0.11 |
| Er | 1 | 2.147 | 12.978 | 40.712 | 78.548 | 266 | 0.44 | 0.11 |

### Limits

The motion is harmonic, so the peaks are symmetric. These values have no error bar of their own. No separate long-range electric term is added to the phonons, so the splitting of longitudinal from transverse optical modes is missing at Γ and rough near it.

## Optical properties of Er3Al4O4F13 in polymorph F2

Values are for ordering F2-1 (P1) alone. It stands for 100% of this polymorph's weight at 300 K, which includes any orderings that have no DFT of their own.

#### Set-up

The cell has 24 atoms, and these vectors in Å, which fix the axes x, y and z and all fractional coordinates: a₁ = (4.8286, 0.0041, -0.0195); a₂ = (-0.2765, 7.2068, -0.0030); a₃ = (-2.2514, -0.9110, 7.8527). The 4f electrons of Er are kept in the core, so their levels, moments and transitions are left out. The ground state is that of r²SCAN+rVV10 in VASP, at 600 eV on a 5×3×3 mesh, with 154 valence electrons.

```
       N       E                     dE             d eps       ncg     rms          rms(c)
DAV:   1    -0.282949076109E+03   -0.28295E+03   -0.51125E+00  8584   0.200E+01    0.384E+00
DAV:   2    -0.282852048678E+03    0.97027E-01   -0.60943E-01  8664   0.727E+00    0.256E+00
DAV:   3    -0.282849049510E+03    0.29992E-02   -0.21094E-01  9000   0.313E+00    0.170E+00
DAV:   4    -0.282846776918E+03    0.22726E-02   -0.65728E-02  8640   0.218E+00    0.771E-01
DAV:   5    -0.282844509219E+03    0.22677E-02   -0.84649E-03  8720   0.684E-01    0.279E-01
DAV:   6    -0.282844423227E+03    0.85992E-04   -0.32009E-03  8760   0.421E-01    0.122E-01
DAV:   7    -0.282844395658E+03    0.27569E-04   -0.36834E-04  8568   0.141E-01    0.536E-02
DAV:   8    -0.282844387645E+03    0.80136E-05   -0.16469E-05  4472   0.573E-02    0.309E-02
DAV:   9    -0.282844386066E+03    0.15790E-05   -0.23614E-05  4792   0.527E-02
   1 F= -.28284439E+03 E0= -.28284439E+03  d E =-.937863E-33
```

Its density was then held while many empty bands were found on other meshes. ε₂ is the sum of the squared dipoles of all the vertical transitions at each energy, integrated by tetrahedra, and ε₁ follows from it by the Kramers–Kronig relation. This treats electrons and holes as independent, so it has no excitons, no local fields and no transitions that need a phonon. These are the optical run's main settings.

```
ENCUT = 600
NBANDS = 168
ISMEAR = -5
SIGMA = 0.03
METAGGA = R2SCAN
LUSE_VDW = True
BPARAM = 11.95
CPARAM = 0.0093
ICHARG = 11
LOPTICS = True
OMEGAMAX = 120
NEDOS = 12001
CSHIFT = 1e-06
```

#### Convergence

On the 4×3×3 mesh VASP's real part begins with the static tensor:

```
  frequency dependent      REAL DIELECTRIC FUNCTION (independent particle, no local field effects) density-density
     E(ev)        X           Y           Z          XY          YZ          ZX
    0.000000    2.308020    2.384419    2.376939   -0.029139   -0.017733    0.008820
```

On the 6×4×4 mesh VASP's real part begins with the static tensor:

```
  frequency dependent      REAL DIELECTRIC FUNCTION (independent particle, no local field effects) density-density
     E(ev)        X           Y           Z          XY          YZ          ZX
    0.000000    2.323675    2.399564    2.392201   -0.029096   -0.017635    0.008651
```

| Mesh | Distinct points | Bands | Complete to (eV) | Least direct gap (eV) | ε₁(0) along x | Along y | Along z | Mean |
| --- | --- | --- | --- | --- | --- | --- | --- | --- |
| 4×3×3 | 19 | 168 | 27.66 | 6.296 | 2.308 | 2.384 | 2.377 | 2.356 |
| 6×4×4 | 52 | 176 | 29.11 | 6.296 | 2.324 | 2.400 | 2.392 | 2.372 |

A run is complete up to its top band's lowest level, measured from the valence top. VASP rounds the number of bands up to suit its processors, so two meshes can have unlike numbers. The finer mesh is the one used from here on. As a check, the static limit was also summed directly from the dipoles at the mesh's points, as ε = 1 + (8π e²/V) Σ w r²/ΔE, where r² is the squared dipole as a mean over x, y and z, with e² = 14.400 eV Å, V = 272.94 Å³ and w each point's weight with its spins. That gives 2.372, against 2.372 from VASP. Up to 25 eV, where both runs are complete, this sum is 2.185 on the coarser mesh and 2.185 on the finer. The table shows how this sum and the oscillator strengths build up with the transitions' energy.

| Up to (eV) | ε₁(0) so far | Electrons' worth of strength |
| --- | --- | --- |
| 7 | 1.002 | 0.02 |
| 8 | 1.026 | 0.30 |
| 9 | 1.098 | 1.34 |
| 10 | 1.186 | 2.91 |
| 11 | 1.317 | 5.79 |
| 12 | 1.468 | 9.74 |
| 13 | 1.595 | 13.65 |
| 14 | 1.696 | 17.29 |
| 16 | 1.828 | 23.12 |
| 18 | 1.933 | 29.11 |
| 20 | 2.024 | 35.60 |
| 22 | 2.102 | 42.41 |
| 24 | 2.161 | 48.63 |
| 26 | 2.205 | 53.96 |
| 28 | 2.235 | 58.30 |
| 30 | 2.271 | 64.34 |
| all | 2.372 | 86.33 |

A complete set of bands would give about the cell's 154 electrons, so 68 are missing, all in transitions above 29.11 eV. One electron's strength at the energy ΔE adds (4π e² ħ²/mV)/ΔE² = 5.05 eV²/ΔE² to the static permittivity. So the permittivity here is too low, by at most 68 × 5.05/29.11² = 0.40, and by less as far as those transitions lie higher.

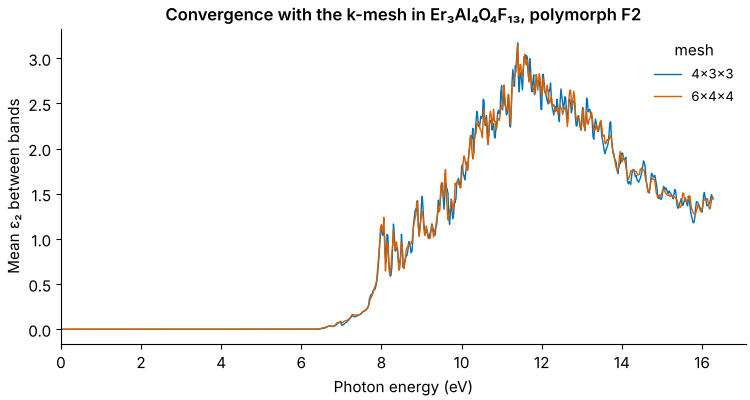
The mean ε₂ of transitions between bands on each k-mesh, as calculated, with no shift and no further smoothing.

#### The gap

The band edges were sought on the finer mesh and in a further run at the held density, at Γ and at the band edges' own points. These are VASP's levels in eV round the gap, where the edges and the least direct gap lie.

```
 k-point     2 :       0.0000    0.0000   -0.5000
  band No.  band energies     occupation
     76       1.5097      2.00000
     77       1.7825      2.00000
     78       8.4785      0.00000
     79       9.0456      0.00000
 k-point     1 :       0.0000    0.0000    0.0000
  band No.  band energies     occupation
     76       1.5246      2.00000
     77       1.7739      2.00000
     78       8.0703      0.00000
     79       8.7013      0.00000
```

So r²SCAN+rVV10 has the valence top at (0, 0, -0.5) and the conduction bottom at Γ, and its gap is 8.0703 − 1.7825 = 6.288 eV. The least direct gap is 6.296 eV, at Γ.

A semilocal functional tends to make gaps too narrow, so the levels were calculated again in the hybrid HSE06. A gap needs fewer k-points than a spectrum does. It was run at 500 eV on a 3×2×2 mesh, with the band edges' own points added at no weight where the mesh lacks them. r²SCAN was run first with the same settings and no rVV10, to give the starting orbitals and a gap to compare with.

```
 k-point     5 :       0.0000    0.0000    0.5000
  band No.  band energies     occupation
     76       1.5259      2.00000
     77       1.7992      2.00000
     78       8.5360      0.00000
     79       9.1444      0.00000
 k-point     1 :       0.0000    0.0000    0.0000
  band No.  band energies     occupation
     76       1.5403      2.00000
     77       1.7907      2.00000
     78       8.1705      0.00000
     79       8.7480      0.00000
```

Its gap is 8.1705 − 1.7992 = 6.371 eV, and its least direct gap among these few points 6.380 eV. The hybrid then took these settings and cycles.

```
ENCUT = 500
NBANDS = 92
GGA = PE
LHFCALC = True
HFSCREEN = 0.20787
PRECFOCK = Fast
```

```
       N       E                     dE             d eps       ncg     rms          rms(c)
DAV:   1    -0.192774754800E+03   -0.19277E+03   -0.19848E+00  2438   0.914E+00    0.636E+00
DAV:   2    -0.192804547185E+03   -0.29792E-01   -0.27070E-01  2862   0.483E+00    0.880E+00
DAV:   3    -0.192801986507E+03    0.25607E-02   -0.28954E-02  2750   0.130E+00    0.794E+00
DAV:   4    -0.192799422185E+03    0.25643E-02   -0.41359E-03  1674   0.678E-01    0.630E+00
DAV:   5    -0.192798129179E+03    0.12930E-02   -0.32441E-03  1752   0.476E-01    0.489E+00
DAV:   6    -0.192797462521E+03    0.66666E-03   -0.99824E-04  1190   0.433E-01    0.371E+00
DAV:   7    -0.192797166720E+03    0.29580E-03   -0.12008E-03  1120   0.356E-01    0.282E+00
DAV:   8    -0.192797027581E+03    0.13914E-03   -0.68361E-04   994   0.390E-01
   1 F= -.19279703E+03 E0= -.19279703E+03  d E =-.423707E-26
```

These are its levels at every point that was run.

```
 k-point     1 :       0.0000    0.0000    0.0000
  band No.  band energies     occupation
     76       0.6523      2.00000
     77       0.8980      2.00000
     78       8.4660      0.00000
     79       9.1430      0.00000
 k-point     2 :       0.3333    0.0000    0.0000
  band No.  band energies     occupation
     76       0.6780      2.00000
     77       0.8299      2.00000
     78       9.0232      0.00000
     79       9.7189      0.00000
 k-point     3 :       0.0000    0.5000    0.0000
  band No.  band energies     occupation
     76       0.6865      2.00000
     77       0.8743      2.00000
     78       8.9462      0.00000
     79       9.4846      0.00000
 k-point     4 :       0.3333    0.5000    0.0000
  band No.  band energies     occupation
     76       0.7323      2.00000
     77       0.8119      2.00000
     78       9.0255      0.00000
     79       9.9597      0.00000
 k-point     5 :       0.0000    0.0000    0.5000
  band No.  band energies     occupation
     76       0.6396      2.00000
     77       0.9069      2.00000
     78       8.9572      0.00000
     79       9.4436      0.00000
 k-point     6 :       0.3333    0.0000    0.5000
  band No.  band energies     occupation
     76       0.6782      2.00000
     77       0.8438      2.00000
     78       9.0383      0.00000
     79       9.7869      0.00000
 k-point     7 :       0.0000    0.5000    0.5000
  band No.  band energies     occupation
     76       0.6939      2.00000
     77       0.8945      2.00000
     78       8.9633      0.00000
     79       9.8627      0.00000
 k-point     8 :       0.3333    0.5000    0.5000
  band No.  band energies     occupation
     76       0.7298      2.00000
     77       0.8205      2.00000
     78       9.0440      0.00000
     79       9.9445      0.00000
```

The valence top lies at (0, 0, 0.5) and the conduction bottom at Γ, so the gap is 8.4660 − 0.9069 = 7.559 eV. Among these points the least direct gap is 7.568 eV, at Γ. At the same settings the hybrid thus changes the gap by +1.188 eV. Those settings, with no rVV10, a lower cutoff and fewer points, take the gap from r²SCAN+rVV10's 6.288 to 6.371 eV, which no error bar here covers. Against the gap of the spectrum's own bands, HSE06's lies 7.5591 − 6.2878 = 1.2713 eV higher. Moving all their empty levels up by that puts their least direct gap at 6.296 + 1.271 = 7.57 eV.

For an error bar both were run again on a 2×2×2 mesh. First r²SCAN, then HSE06:

```
 k-point     5 :       0.0000    0.0000    0.5000
  band No.  band energies     occupation
     76       1.5265      2.00000
     77       1.8001      2.00000
     78       8.5360      0.00000
     79       9.1447      0.00000
 k-point     1 :       0.0000    0.0000    0.0000
  band No.  band energies     occupation
     76       1.5409      2.00000
     77       1.7916      2.00000
     78       8.1707      0.00000
     79       8.7480      0.00000
```

```
 k-point     5 :       0.0000    0.0000    0.5000
  band No.  band energies     occupation
     76       0.6384      2.00000
     77       0.9064      2.00000
     78       8.9579      0.00000
     79       9.4456      0.00000
 k-point     1 :       0.0000    0.0000    0.0000
  band No.  band energies     occupation
     76       0.6510      2.00000
     77       0.8975      2.00000
     78       8.4677      0.00000
     79       9.1439      0.00000
```

Here the gaps are 8.1707 − 1.8001 = 6.371 eV and 8.4677 − 0.9064 = 7.561 eV, so the hybrid's change is +1.191 eV. HSE06's gaps on the two meshes differ by |7.5591 − 7.5613| = 0.0022 eV.

Heavy atoms' orbitals make up part of the band edges, so r²SCAN was also run with spinors and spin–orbit coupling, self-consistently on a 3×2×2 mesh with the band edges' own points added. Without the coupling it gave edges that are already printed above. These are the edges with it, where each level holds one electron.

```
 k-point     7 :       0.0000    0.0000    0.5000
  band No.  band energies     occupation
    151       1.5275      1.00000
    152       1.5275      1.00000
    153       1.7983      1.00000
    154       1.7983      1.00000
    155       8.5035      0.00000
    156       8.5035      0.00000
    157       9.1375      0.00000
    158       9.1375      0.00000
 k-point     1 :       0.0000    0.0000    0.0000
  band No.  band energies     occupation
    151       1.5417      1.00000
    152       1.5417      1.00000
    153       1.7897      1.00000
    154       1.7897      1.00000
    155       8.1614      0.00000
    156       8.1614      0.00000
    157       8.7157      0.00000
    158       8.7157      0.00000
```

The gap goes from 8.1705 − 1.7992 = 6.371 eV to 8.1614 − 1.7983 = 6.363 eV, a change of -0.008 eV. Added to HSE06's gap, that gives 7.55 eV. The spectrum below leaves the coupling out.

#### Which transitions are allowed

A transition's oscillator strength along an axis is f = ΔE |r|² / (ħ²/2m), with r the dipole between its two states, read from VASP's file WAVEDER. It is added up over degenerate levels, for one spin. ħ²/2m is 3.810 eV Å². Here and below, physical constants are CODATA's. V1 is the highest filled band and C1 the lowest empty one. Here a transition counts as allowed if f reaches 0.05 along some axis, as forbidden if it stays under 0.001, and as weak in between. These are the lowest at the points of the further run, among those from at most the 11 highest filled bands to at most the 7 lowest empty ones, with r²SCAN+rVV10's own energies.

At Γ:

| ΔE (eV) | From | To | r² along x, y, z (Å²) | f along x | f along y | f along z | Kind |
| --- | --- | --- | --- | --- | --- | --- | --- |
| 6.296 | V1 (O p 82% and F p 12%) | C1 (Er d 29%, Er s 27%, F s 16% and Al s 10%) | 0.0120, 0.0625, 0.0002 | 0.0198 | 0.1033 | 0.0003 | allowed |
| 6.546 | V2 (O p 80% and F p 11%) | C1 (Er d 29%, Er s 27%, F s 16% and Al s 10%) | 0.0429, 0.0143, 0.0157 | 0.0736 | 0.0245 | 0.0270 | allowed |
| 6.626 | V3 (O p 79% and F p 16%) | C1 (Er d 29%, Er s 27%, F s 16% and Al s 10%) | 0.0001, 0.0008, 0.0194 | 0.0001 | 0.0013 | 0.0338 | weak |
| 6.827 | V4 (O p 81% and F p 11%) | C1 (Er d 29%, Er s 27%, F s 16% and Al s 10%) | 0.1732, 0.0012, 0.0004 | 0.3103 | 0.0022 | 0.0007 | allowed |
| 6.927 | V1 (O p 82% and F p 12%) | C2 (Er d 77%) | 0.0005, 0.0263, 0.0000 | 0.0008 | 0.0478 | 0.0000 | weak |
| 7.067 | V5 (O p 77% and F p 12%) | C1 (Er d 29%, Er s 27%, F s 16% and Al s 10%) | 0.0065, 0.1473, 0.0058 | 0.0120 | 0.2732 | 0.0108 | allowed |
| 7.177 | V2 (O p 80% and F p 11%) | C2 (Er d 77%) | 0.0013, 0.0029, 0.0000 | 0.0024 | 0.0054 | 0.0000 | weak |
| 7.257 | V3 (O p 79% and F p 16%) | C2 (Er d 77%) | 0.0000, 0.0003, 0.0067 | 0.0000 | 0.0006 | 0.0128 | weak |
| 7.458 | V4 (O p 81% and F p 11%) | C2 (Er d 77%) | 0.0702, 0.0001, 0.0019 | 0.1373 | 0.0001 | 0.0037 | allowed |
| 7.550 | V6 (O p 67% and F p 19%) | C1 (Er d 29%, Er s 27%, F s 16% and Al s 10%) | 0.0006, 0.0009, 0.2135 | 0.0013 | 0.0017 | 0.4231 | allowed |
| 7.698 | V5 (O p 77% and F p 12%) | C2 (Er d 77%) | 0.0046, 0.0297, 0.0041 | 0.0094 | 0.0600 | 0.0083 | allowed |
| 7.739 | V1 (O p 82% and F p 12%) | C3 (Er d 83%) | 0.0041, 0.0006, 0.0000 | 0.0082 | 0.0011 | 0.0001 | weak |

At (0, 0, -0.5):

| ΔE (eV) | From | To | r² along x, y, z (Å²) | f along x | f along y | f along z | Kind |
| --- | --- | --- | --- | --- | --- | --- | --- |
| 6.696 | V1 (O p 82% and F p 12%) | C1 (Er d 77%) | 0.0001, 0.0000, 0.0000 | 0.0002 | 0.0001 | 0.0001 | forbidden |
| 6.969 | V2 (O p 80% and F p 11%) | C1 (Er d 77%) | 0.0007, 0.0017, 0.0006 | 0.0013 | 0.0032 | 0.0011 | weak |
| 7.045 | V3 (O p 80% and F p 16%) | C1 (Er d 77%) | 0.0028, 0.0011, 0.0019 | 0.0052 | 0.0020 | 0.0034 | weak |
| 7.248 | V4 (O p 81% and F p 12%) | C1 (Er d 77%) | 0.0017, 0.0022, 0.0005 | 0.0032 | 0.0041 | 0.0010 | weak |
| 7.263 | V1 (O p 82% and F p 12%) | C2 (Er d 18%, O s 15%, Er s 14%, F p 13%, Al s 13% and F s 12%) | 0.0060, 0.0990, 0.0005 | 0.0114 | 0.1888 | 0.0010 | allowed |
| 7.460 | V5 (O p 77% and F p 12%) | C1 (Er d 77%) | 0.0006, 0.0056, 0.0007 | 0.0012 | 0.0110 | 0.0014 | weak |
| 7.510 | V1 (O p 82% and F p 12%) | C3 (Er d 62%) | 0.0015, 0.0001, 0.0004 | 0.0030 | 0.0003 | 0.0007 | weak |
| 7.536 | V2 (O p 80% and F p 11%) | C2 (Er d 18%, O s 15%, Er s 14%, F p 13%, Al s 13% and F s 12%) | 0.0286, 0.0153, 0.0000 | 0.0566 | 0.0302 | 0.0000 | allowed |
| 7.612 | V3 (O p 80% and F p 16%) | C2 (Er d 18%, O s 15%, Er s 14%, F p 13%, Al s 13% and F s 12%) | 0.0125, 0.0004, 0.0056 | 0.0250 | 0.0007 | 0.0112 | weak |
| 7.753 | V1 (O p 82% and F p 12%) | C4 (Er d 83%) | 0.0002, 0.0077, 0.0004 | 0.0005 | 0.0157 | 0.0007 | weak |
| 7.783 | V2 (O p 80% and F p 11%) | C3 (Er d 62%) | 0.0175, 0.0007, 0.0015 | 0.0358 | 0.0014 | 0.0030 | weak |
| 7.816 | V4 (O p 81% and F p 12%) | C2 (Er d 18%, O s 15%, Er s 14%, F p 13%, Al s 13% and F s 12%) | 0.2050, 0.0028, 0.0002 | 0.4206 | 0.0058 | 0.0004 | allowed |

The lowest transition, at Γ, goes from O p 82% and F p 12% to Er d 29%, Er s 27%, F s 16% and Al s 10%. It is allowed, with f = 0.103 along y.

#### The spectrum

These are rows of VASP's imaginary part, every 0.1 eV and then every 0.5, on the 6×4×4 mesh, from just under the gap, before any shift.

```
  frequency dependent IMAGINARY DIELECTRIC FUNCTION (independent particle, no local field effects) density-density
     E(ev)      X         Y         Z        XY        YZ        ZX
    6.000000    0.000000    0.000000    0.000000    0.000000    0.000000    0.000000
    6.100000    0.000000    0.000000    0.000000    0.000000    0.000000    0.000000
    6.200000    0.000000    0.000000    0.000000    0.000000    0.000000    0.000000
    6.300000    0.000002    0.000008    0.000000    0.000003    0.000001    0.000000
    6.400000    0.001451    0.006631    0.000086    0.002822    0.000479    0.000228
    6.500000    0.005603    0.025603    0.000331    0.010895    0.001851    0.000882
    6.600000    0.014839    0.050419    0.001736    0.020969    0.003441    0.002872
    6.700000    0.034717    0.067509    0.010454    0.019626    0.000108    0.011538
    6.800000    0.036203    0.039351    0.022710   -0.007409   -0.005937    0.020925
    6.900000    0.070419    0.061046    0.059779   -0.013999    0.001293    0.047565
    7.000000    0.088578    0.094791    0.061555    0.011291    0.016611    0.041785
    7.100000    0.125488    0.102766    0.049084    0.020031    0.016261    0.028023
    7.200000    0.175495    0.139290    0.037541    0.023549    0.018058    0.019756
    7.300000    0.199436    0.232297    0.053931    0.034597    0.027045    0.025662
    7.400000    0.118262    0.297610    0.059491    0.044582    0.036503    0.032363
    7.500000    0.133141    0.297158    0.088245    0.046250    0.045724    0.046008
    7.600000    0.294940    0.226110    0.098719    0.031347    0.025093    0.064364
    7.700000    0.410066    0.295644    0.176016    0.023342    0.007173    0.074615
    7.800000    0.534572    0.459895    0.240238   -0.005098    0.007422    0.072902
    7.900000    0.661313    0.908865    0.387932   -0.133658    0.008922    0.124835
    8.000000    0.844252    2.192019    0.465757   -0.634671    0.008727    0.091505
    8.100000    0.576548    0.724871    0.550256   -0.052839    0.052456    0.063530
    8.200000    0.574114    0.683857    0.592585   -0.056096   -0.031677    0.073387
    8.300000    1.240167    1.075603    1.076567   -0.386742   -0.319558    0.274409
    8.400000    0.815185    0.893207    0.946809   -0.210790   -0.176851    0.050692
    8.500000    0.823825    1.120069    0.965247   -0.071194   -0.140502    0.216166
    8.600000    0.639435    0.825246    0.935245   -0.089865   -0.192970    0.147553
    8.700000    0.758496    1.024040    0.977943   -0.256068   -0.210772    0.212379
    8.800000    0.919782    1.283986    1.223264   -0.414504   -0.335206    0.300561
    8.900000    1.320040    1.530746    1.492515   -0.816808   -0.640350    0.601030
    9.000000    1.233639    0.923705    1.732342   -0.431380   -0.303482    0.433065
    9.100000    0.984917    0.766217    1.424638   -0.271997   -0.197824    0.150264
    9.200000    0.984017    0.661197    1.356415   -0.177239   -0.112992    0.114266
    9.300000    0.941721    0.834371    1.232817   -0.181736   -0.101276    0.043473
    9.400000    1.098060    1.235951    1.465864   -0.057869    0.000416    0.054792
    9.500000    1.119204    1.877938    1.869741   -0.129183   -0.203768    0.065429
    9.600000    1.466702    2.027317    1.903426   -0.288469   -0.303590    0.008853
    9.700000    1.252138    1.456589    1.239746   -0.109263   -0.135196    0.078122
    9.800000    1.214038    1.231924    1.421536   -0.021044    0.075841    0.085367
    9.900000    1.359647    1.636104    1.951957    0.036751   -0.067865    0.082662
   10.000000    1.261459    1.749669    2.112911   -0.094673   -0.277621    0.269828
   10.100000    1.399118    1.907701    2.112243   -0.094476   -0.273647    0.473130
   10.200000    1.768876    2.030697    2.332542   -0.044466   -0.276844    0.238696
   10.300000    1.787071    1.835919    2.049138   -0.166800   -0.160543    0.403677
   10.400000    1.935461    2.194554    2.585877   -0.222695   -0.086148    0.266825
   10.500000    1.986514    2.266225    2.235055   -0.340059   -0.146854    0.168745
   10.600000    2.220248    2.402436    2.382187   -0.243365   -0.169171    0.193536
   10.700000    2.248272    2.635838    2.201750   -0.161171   -0.085608    0.209042
   10.800000    2.447228    2.484761    2.490376   -0.051179   -0.015845    0.022449
   10.900000    2.454908    2.426370    2.154862   -0.309401    0.016220   -0.002062
   11.000000    2.523990    2.496804    2.414730   -0.273220    0.021045    0.081111
   11.100000    2.376057    2.543080    2.374147   -0.260097    0.220383   -0.063316
   11.200000    2.297282    2.481053    2.438167   -0.388400    0.032586   -0.076637
   11.300000    2.721055    2.767571    2.737943   -0.411660    0.092084   -0.114419
   11.400000    3.277536    3.094466    3.238631   -0.378356    0.295046   -0.402489
   11.500000    2.436352    2.737520    3.190634   -0.245031   -0.037834   -0.115557
   11.600000    2.928990    3.010970    2.885991   -0.339216    0.104782   -0.189372
   11.700000    2.790951    2.680225    2.901045   -0.194791    0.094970   -0.386397
   11.800000    2.670753    2.349410    2.961915   -0.238904    0.205464   -0.358144
   11.900000    2.539470    2.403317    2.861172   -0.167748    0.151936   -0.481840
   12.000000    2.422396    2.397619    2.868532   -0.002385    0.019520   -0.519936
   12.100000    2.310021    2.569619    2.907839   -0.115365    0.001072   -0.316588
   12.200000    2.197436    2.506384    2.771818    0.001193   -0.073693   -0.330711
   12.300000    2.212993    2.531792    2.722422    0.089697   -0.011399   -0.345750
   12.400000    2.106258    2.376656    2.639336    0.172449    0.094878   -0.402169
   12.500000    2.122404    2.383030    2.855059    0.080856   -0.026627   -0.301635
   12.600000    2.233547    2.576765    2.627267    0.124805   -0.054503   -0.224213
   12.700000    2.368459    2.666805    2.882727    0.091602   -0.084967   -0.284165
   12.800000    2.271858    2.830998    2.840577   -0.102867   -0.044597   -0.273351
   12.900000    2.098141    2.613139    2.372785    0.028920   -0.178845   -0.194400
   13.000000    2.173160    2.314116    2.273441   -0.010874   -0.013609   -0.130042
   13.100000    2.135863    2.438046    2.315198    0.014827    0.134102   -0.072859
   13.200000    2.116048    2.588394    2.254516    0.063141    0.043182   -0.138672
   13.300000    1.977750    2.614869    2.095504    0.119890    0.056336   -0.004689
   13.400000    1.946224    2.541142    2.037448    0.097468    0.166600   -0.111324
   13.500000    2.040947    2.686810    1.986435    0.116909    0.107872   -0.061433
   13.600000    1.936439    2.341440    1.872477    0.174908    0.085948   -0.048699
   13.700000    2.059020    2.418267    1.929858    0.157512    0.060084   -0.089885
   13.800000    1.999430    2.118378    1.671814    0.167945    0.150033   -0.071498
   13.900000    1.807757    1.942104    1.509510    0.108877    0.078214   -0.008736
   14.000000    1.868343    1.960148    1.684636    0.088225    0.062074   -0.074097
   14.100000    1.775408    1.900713    1.727657    0.110802    0.020651   -0.182976
   14.200000    1.660957    1.792768    1.645539    0.119835    0.088616   -0.155714
   14.300000    1.781590    1.850577    1.648345    0.098747   -0.010742   -0.158188
   14.400000    1.618214    1.841720    1.661164    0.185655    0.007191   -0.120750
   14.500000    1.620250    2.051942    1.702556    0.176753    0.014116   -0.094572
   14.600000    1.540458    1.774428    1.653211    0.255566    0.084834   -0.039121
   14.700000    1.457937    1.660656    1.572593    0.220876    0.065614   -0.076619
   14.800000    1.611235    1.726883    1.647062    0.277030    0.003254   -0.079079
   14.900000    1.411608    1.523776    1.416605    0.181830    0.034786   -0.049671
   15.000000    1.442126    1.605499    1.471862    0.188320    0.017223   -0.048985
   15.100000    1.397640    1.607174    1.486119    0.230628    0.041516   -0.008280
   15.200000    1.342432    1.590203    1.468055    0.235959    0.017406   -0.035371
   15.300000    1.309850    1.531324    1.545555    0.215449    0.052260   -0.102390
   15.400000    1.241444    1.419228    1.475743    0.156557    0.026512   -0.121953
   15.500000    1.329523    1.498146    1.491791    0.167412    0.061147   -0.125196
   15.600000    1.312518    1.531076    1.456351    0.122295    0.136501   -0.109319
   15.700000    1.336686    1.532830    1.558580    0.182057    0.061654   -0.143599
   15.800000    1.231569    1.319156    1.309902    0.126791    0.034059   -0.098571
   15.900000    1.347538    1.390712    1.394999    0.029349    0.049740   -0.033764
   16.000000    1.306002    1.384701    1.296597   -0.033214    0.073363   -0.037215
   16.100000    1.333978    1.518608    1.433881   -0.037046   -0.023921   -0.041919
   16.200000    1.287796    1.397532    1.303840   -0.023657    0.059768   -0.026896
   16.500000    1.339558    1.422089    1.480476   -0.013795   -0.019833    0.027235
   17.000000    1.302948    1.327686    1.341735   -0.082354   -0.014691    0.052790
   17.500000    1.260305    1.400046    1.276397    0.001296   -0.012849    0.116394
   18.000000    1.475603    1.468823    1.388193   -0.034872   -0.017092   -0.001834
   18.500000    1.509105    1.396964    1.361896    0.054367   -0.063870   -0.033312
   19.000000    1.351725    1.361762    1.261489    0.135074   -0.012887    0.018192
   19.500000    1.463225    1.285986    1.422227    0.043672    0.004242    0.031738
   20.000000    1.331868    1.357626    1.288212    0.083046   -0.086460    0.029162
   20.500000    1.327297    1.331546    1.164137    0.033678    0.018304   -0.002055
   21.000000    1.339363    1.252269    1.173222    0.043550   -0.018443   -0.065527
   21.500000    1.476836    1.278858    1.334250    0.048764    0.033545   -0.039079
   22.000000    1.245439    1.112590    1.120485    0.012635   -0.069015   -0.028086
   22.500000    1.140378    1.139457    1.095958    0.014218   -0.004619    0.008836
   23.000000    1.077547    0.971056    1.034130   -0.022958    0.012752    0.012651
   23.500000    1.096223    1.008026    1.054788   -0.010375    0.034674   -0.005357
```

Every transition under 30 eV was moved up by the 1.271 eV that brings the gap to HSE06's, with its dipole kept, and ε₁ was found again. That takes the mean static permittivity from 2.37 to 2.26, with principal values from 2.21 to 2.31.

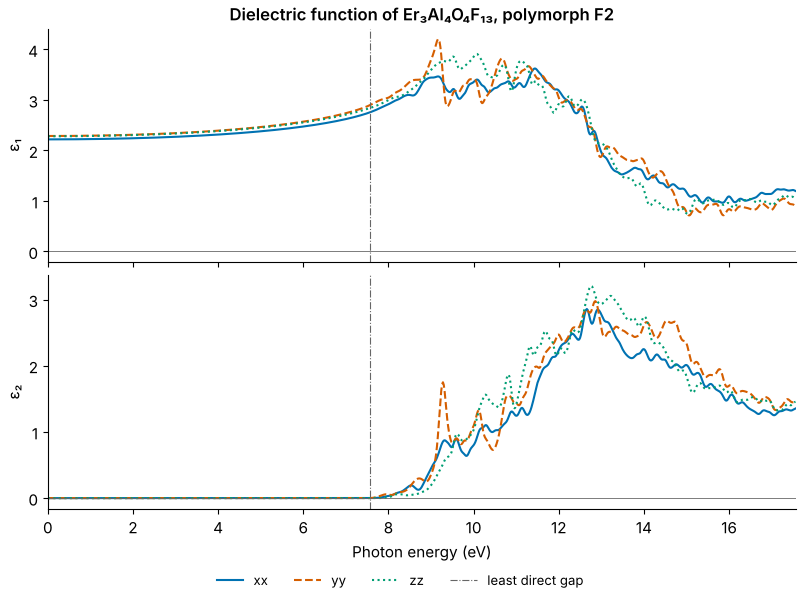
The real (top) and imaginary (bottom) diagonal parts of the dielectric tensor from independent transitions in r²SCAN+rVV10, moved up by 1.27 eV to HSE06's gap, smoothed by 0.05 eV.

The table gives the tensor that results, in the axes above, each value as a mean over 0.02 eV. The complex index is n + ik = √ε, the absorption coefficient is α = 4πk/λ, and the reflectance face on is |(√ε − 1)/(√ε + 1)|². In the table n, k and α are those of the mean of the tensor's diagonal, and R is the mean over its three principal polarisations.

| Energy (eV) | ε₁ xx | ε₁ yy | ε₁ zz | ε₁ xy | ε₁ xz | ε₁ yz | ε₂ xx | ε₂ yy | ε₂ zz | ε₂ xy | ε₂ xz | ε₂ yz | n | k | α (1/µm) | R (%) |
| --- | --- | --- | --- | --- | --- | --- | --- | --- | --- | --- | --- | --- | --- | --- | --- | --- |
| 0.0 | 2.22 | 2.29 | 2.28 | -0.02 | 0.01 | -0.02 | 0.00 | 0.00 | 0.00 | 0.00 | 0.00 | 0.00 | 1.504 | 0.000 | 0.00 | 4.1 |
| 0.5 | 2.22 | 2.29 | 2.28 | -0.02 | 0.01 | -0.02 | 0.00 | 0.00 | 0.00 | 0.00 | 0.00 | 0.00 | 1.505 | 0.000 | 0.00 | 4.1 |
| 1.0 | 2.23 | 2.29 | 2.29 | -0.02 | 0.01 | -0.02 | 0.00 | 0.00 | 0.00 | 0.00 | 0.00 | 0.00 | 1.506 | 0.000 | 0.00 | 4.1 |
| 1.5 | 2.23 | 2.30 | 2.29 | -0.03 | 0.01 | -0.02 | 0.00 | 0.00 | 0.00 | 0.00 | 0.00 | 0.00 | 1.508 | 0.000 | 0.00 | 4.1 |
| 2.0 | 2.24 | 2.31 | 2.30 | -0.03 | 0.01 | -0.02 | 0.00 | 0.00 | 0.00 | 0.00 | 0.00 | 0.00 | 1.512 | 0.000 | 0.00 | 4.2 |
| 2.5 | 2.25 | 2.33 | 2.32 | -0.03 | 0.01 | -0.02 | 0.00 | 0.00 | 0.00 | 0.00 | 0.00 | 0.00 | 1.516 | 0.000 | 0.00 | 4.2 |
| 3.0 | 2.27 | 2.34 | 2.34 | -0.03 | 0.01 | -0.02 | 0.00 | 0.00 | 0.00 | 0.00 | 0.00 | 0.00 | 1.522 | 0.000 | 0.00 | 4.3 |
| 3.5 | 2.29 | 2.37 | 2.36 | -0.03 | 0.01 | -0.02 | 0.00 | 0.00 | 0.00 | 0.00 | 0.00 | 0.00 | 1.529 | 0.000 | 0.00 | 4.4 |
| 4.0 | 2.32 | 2.39 | 2.38 | -0.03 | 0.01 | -0.02 | 0.00 | 0.00 | 0.00 | 0.00 | 0.00 | 0.00 | 1.537 | 0.000 | 0.00 | 4.5 |
| 4.5 | 2.34 | 2.42 | 2.42 | -0.03 | 0.01 | -0.02 | 0.00 | 0.00 | 0.00 | 0.00 | 0.00 | 0.00 | 1.548 | 0.000 | 0.00 | 4.6 |
| 5.0 | 2.38 | 2.46 | 2.45 | -0.04 | 0.01 | -0.02 | 0.00 | 0.00 | 0.00 | 0.00 | 0.00 | 0.00 | 1.560 | 0.000 | 0.00 | 4.8 |
| 5.5 | 2.42 | 2.51 | 2.50 | -0.04 | 0.02 | -0.02 | 0.00 | 0.00 | 0.00 | 0.00 | 0.00 | 0.00 | 1.574 | 0.000 | 0.00 | 5.0 |
| 6.0 | 2.47 | 2.57 | 2.55 | -0.04 | 0.02 | -0.02 | 0.00 | 0.00 | 0.00 | 0.00 | 0.00 | 0.00 | 1.592 | 0.000 | 0.00 | 5.2 |
| 6.5 | 2.54 | 2.64 | 2.62 | -0.05 | 0.02 | -0.03 | 0.00 | 0.00 | 0.00 | 0.00 | 0.00 | 0.00 | 1.613 | 0.000 | 0.00 | 5.5 |
| 6.6 | 2.55 | 2.66 | 2.64 | -0.05 | 0.02 | -0.03 | 0.00 | 0.00 | 0.00 | 0.00 | 0.00 | 0.00 | 1.618 | 0.000 | 0.00 | 5.6 |
| 6.7 | 2.57 | 2.68 | 2.65 | -0.05 | 0.03 | -0.03 | 0.00 | 0.00 | 0.00 | 0.00 | 0.00 | 0.00 | 1.623 | 0.000 | 0.00 | 5.6 |
| 6.8 | 2.59 | 2.70 | 2.67 | -0.05 | 0.03 | -0.03 | 0.00 | 0.00 | 0.00 | 0.00 | 0.00 | 0.00 | 1.628 | 0.000 | 0.00 | 5.7 |
| 6.9 | 2.60 | 2.72 | 2.69 | -0.05 | 0.03 | -0.03 | 0.00 | 0.00 | 0.00 | 0.00 | 0.00 | 0.00 | 1.634 | 0.000 | 0.00 | 5.8 |
| 7.0 | 2.62 | 2.74 | 2.71 | -0.05 | 0.03 | -0.03 | 0.00 | 0.00 | 0.00 | 0.00 | 0.00 | 0.00 | 1.640 | 0.000 | 0.00 | 5.9 |
| 7.1 | 2.64 | 2.76 | 2.73 | -0.05 | 0.03 | -0.03 | 0.00 | 0.00 | 0.00 | 0.00 | 0.00 | 0.00 | 1.646 | 0.000 | 0.00 | 6.0 |
| 7.2 | 2.66 | 2.79 | 2.75 | -0.06 | 0.03 | -0.03 | 0.00 | 0.00 | 0.00 | 0.00 | 0.00 | 0.00 | 1.653 | 0.000 | 0.00 | 6.1 |
| 7.3 | 2.68 | 2.81 | 2.77 | -0.06 | 0.04 | -0.03 | 0.00 | 0.00 | 0.00 | 0.00 | 0.00 | 0.00 | 1.660 | 0.000 | 0.00 | 6.2 |
| 7.4 | 2.71 | 2.84 | 2.80 | -0.06 | 0.04 | -0.03 | 0.00 | 0.00 | 0.00 | 0.00 | 0.00 | 0.00 | 1.668 | 0.000 | 0.00 | 6.3 |
| 7.5 | 2.74 | 2.87 | 2.82 | -0.06 | 0.04 | -0.04 | 0.00 | 0.00 | 0.00 | 0.00 | 0.00 | 0.00 | 1.676 | 0.000 | 0.00 | 6.4 |
| 7.6 | 2.77 | 2.91 | 2.85 | -0.06 | 0.04 | -0.04 | 0.00 | 0.00 | 0.00 | 0.00 | 0.00 | 0.00 | 1.686 | 0.000 | 0.01 | 6.5 |
| 7.7 | 2.80 | 2.96 | 2.88 | -0.06 | 0.05 | -0.04 | 0.00 | 0.01 | 0.00 | 0.00 | 0.00 | 0.00 | 1.697 | 0.001 | 0.10 | 6.7 |
| 7.8 | 2.84 | 3.00 | 2.91 | -0.06 | 0.06 | -0.04 | 0.01 | 0.03 | 0.00 | 0.01 | 0.00 | 0.00 | 1.708 | 0.004 | 0.31 | 6.8 |
| 7.9 | 2.88 | 3.03 | 2.95 | -0.08 | 0.06 | -0.04 | 0.02 | 0.06 | 0.00 | 0.02 | 0.00 | 0.00 | 1.718 | 0.008 | 0.61 | 7.0 |
| 8.0 | 2.91 | 3.04 | 3.00 | -0.10 | 0.07 | -0.05 | 0.04 | 0.06 | 0.01 | 0.01 | 0.01 | 0.00 | 1.727 | 0.010 | 0.83 | 7.1 |
| 8.1 | 2.97 | 3.11 | 3.05 | -0.10 | 0.08 | -0.04 | 0.04 | 0.04 | 0.03 | -0.01 | 0.03 | -0.01 | 1.744 | 0.011 | 0.91 | 7.3 |
| 8.2 | 3.00 | 3.16 | 3.06 | -0.07 | 0.06 | -0.03 | 0.08 | 0.09 | 0.06 | -0.01 | 0.05 | 0.01 | 1.754 | 0.021 | 1.76 | 7.5 |
| 8.3 | 3.04 | 3.20 | 3.08 | -0.08 | 0.05 | -0.04 | 0.08 | 0.08 | 0.06 | 0.02 | 0.03 | 0.01 | 1.763 | 0.021 | 1.76 | 7.6 |
| 8.4 | 3.09 | 3.28 | 3.12 | -0.09 | 0.05 | -0.05 | 0.14 | 0.11 | 0.04 | 0.02 | 0.02 | 0.01 | 1.778 | 0.027 | 2.29 | 7.9 |
| 8.5 | 3.11 | 3.37 | 3.19 | -0.10 | 0.07 | -0.05 | 0.20 | 0.17 | 0.05 | 0.03 | 0.02 | 0.03 | 1.796 | 0.038 | 3.25 | 8.1 |
| 8.6 | 3.07 | 3.40 | 3.24 | -0.11 | 0.08 | -0.06 | 0.18 | 0.26 | 0.05 | 0.04 | 0.03 | 0.03 | 1.800 | 0.044 | 3.85 | 8.2 |
| 8.7 | 3.18 | 3.40 | 3.32 | -0.14 | 0.09 | -0.07 | 0.11 | 0.31 | 0.07 | 0.05 | 0.04 | 0.04 | 1.817 | 0.044 | 3.92 | 8.4 |
| 8.8 | 3.36 | 3.41 | 3.40 | -0.18 | 0.10 | -0.10 | 0.18 | 0.29 | 0.10 | 0.04 | 0.05 | 0.04 | 1.842 | 0.051 | 4.56 | 8.8 |
| 8.9 | 3.41 | 3.57 | 3.50 | -0.21 | 0.09 | -0.12 | 0.32 | 0.23 | 0.11 | 0.03 | 0.07 | 0.02 | 1.869 | 0.059 | 5.29 | 9.2 |
| 9.0 | 3.44 | 3.79 | 3.59 | -0.26 | 0.08 | -0.13 | 0.48 | 0.35 | 0.20 | 0.02 | 0.07 | -0.01 | 1.902 | 0.090 | 8.22 | 9.7 |
| 9.1 | 3.44 | 4.01 | 3.70 | -0.35 | 0.10 | -0.12 | 0.56 | 0.53 | 0.30 | 0.00 | 0.08 | 0.02 | 1.931 | 0.119 | 11.01 | 10.2 |
| 9.2 | 3.48 | 4.37 | 3.74 | -0.50 | 0.08 | -0.13 | 0.71 | 1.29 | 0.41 | -0.26 | 0.12 | 0.04 | 1.976 | 0.203 | 18.92 | 11.1 |
| 9.3 | 3.39 | 3.10 | 3.82 | -0.05 | 0.09 | -0.18 | 0.84 | 1.91 | 0.53 | -0.54 | 0.10 | -0.01 | 1.877 | 0.291 | 27.47 | 10.7 |
| 9.4 | 3.33 | 3.05 | 3.78 | 0.04 | 0.05 | -0.27 | 0.85 | 1.07 | 0.62 | 0.02 | 0.05 | -0.04 | 1.855 | 0.229 | 21.82 | 9.6 |
| 9.5 | 3.27 | 3.18 | 3.92 | -0.16 | 0.09 | -0.31 | 0.62 | 0.69 | 0.64 | -0.05 | 0.04 | -0.08 | 1.868 | 0.174 | 16.75 | 9.4 |
| 9.6 | 3.00 | 3.14 | 3.70 | 0.00 | 0.05 | -0.15 | 0.87 | 0.88 | 1.02 | -0.13 | 0.17 | -0.25 | 1.829 | 0.253 | 24.58 | 9.3 |
| 9.7 | 2.97 | 3.12 | 3.56 | -0.09 | 0.11 | -0.10 | 0.60 | 0.68 | 0.82 | -0.13 | 0.04 | -0.13 | 1.804 | 0.194 | 19.10 | 8.7 |
| 9.8 | 3.01 | 3.12 | 3.62 | -0.14 | 0.07 | -0.16 | 0.64 | 0.99 | 0.89 | -0.05 | 0.18 | -0.14 | 1.818 | 0.231 | 22.92 | 9.0 |
| 9.9 | 3.35 | 3.47 | 3.74 | -0.33 | 0.16 | -0.19 | 0.75 | 0.99 | 0.95 | -0.20 | 0.20 | -0.24 | 1.891 | 0.237 | 23.76 | 10.1 |
| 10.0 | 3.34 | 3.40 | 3.84 | -0.24 | 0.09 | -0.16 | 0.78 | 1.06 | 1.00 | -0.26 | 0.19 | -0.18 | 1.894 | 0.249 | 25.27 | 10.2 |
| 10.1 | 3.42 | 3.33 | 3.93 | -0.28 | 0.18 | -0.23 | 0.94 | 1.39 | 1.29 | -0.49 | 0.37 | -0.43 | 1.914 | 0.316 | 32.30 | 10.9 |
| 10.2 | 3.17 | 2.71 | 3.75 | 0.17 | -0.13 | 0.19 | 0.91 | 0.95 | 1.38 | -0.46 | 0.39 | -0.39 | 1.816 | 0.297 | 30.73 | 9.7 |
| 10.3 | 3.13 | 3.08 | 3.44 | 0.19 | -0.30 | 0.16 | 1.21 | 0.95 | 1.66 | -0.40 | 0.37 | -0.30 | 1.827 | 0.349 | 36.43 | 10.3 |
| 10.4 | 3.14 | 3.20 | 3.46 | 0.19 | -0.24 | 0.18 | 1.05 | 0.77 | 1.55 | -0.27 | 0.18 | -0.21 | 1.834 | 0.306 | 32.22 | 9.9 |
| 10.5 | 3.28 | 3.55 | 3.53 | 0.11 | -0.17 | 0.10 | 1.06 | 0.71 | 1.38 | -0.21 | 0.16 | -0.14 | 1.879 | 0.279 | 29.74 | 10.3 |
| 10.6 | 3.31 | 3.77 | 3.56 | 0.21 | -0.16 | 0.17 | 1.00 | 0.94 | 1.28 | -0.17 | 0.04 | -0.08 | 1.904 | 0.282 | 30.35 | 10.6 |
| 10.7 | 3.31 | 3.78 | 3.70 | 0.11 | -0.10 | 0.01 | 1.11 | 1.36 | 1.52 | -0.10 | 0.04 | 0.03 | 1.927 | 0.346 | 37.49 | 11.3 |
| 10.8 | 3.37 | 3.31 | 3.56 | 0.01 | -0.09 | -0.01 | 1.13 | 1.50 | 1.90 | -0.08 | 0.02 | -0.30 | 1.890 | 0.400 | 43.74 | 11.2 |
| 10.9 | 3.20 | 3.16 | 2.90 | 0.17 | -0.02 | 0.21 | 1.37 | 1.50 | 1.43 | -0.18 | 0.06 | -0.13 | 1.801 | 0.398 | 43.92 | 10.1 |
| 11.0 | 3.27 | 3.44 | 3.71 | 0.15 | -0.04 | 0.15 | 1.20 | 1.53 | 1.42 | -0.11 | 0.05 | -0.18 | 1.899 | 0.364 | 40.62 | 11.1 |
| 11.1 | 3.43 | 3.64 | 3.87 | 0.12 | 0.01 | 0.01 | 1.40 | 1.34 | 1.79 | -0.04 | 0.10 | 0.00 | 1.948 | 0.388 | 43.61 | 11.9 |
| 11.2 | 3.20 | 3.51 | 3.73 | -0.03 | 0.09 | -0.15 | 1.27 | 1.54 | 2.02 | 0.00 | 0.10 | -0.21 | 1.913 | 0.420 | 47.70 | 11.6 |
| 11.3 | 3.43 | 3.66 | 3.76 | 0.02 | 0.14 | 0.05 | 1.24 | 1.81 | 2.37 | -0.03 | 0.31 | -0.22 | 1.957 | 0.462 | 52.87 | 12.7 |
| 11.4 | 3.59 | 3.51 | 3.21 | -0.02 | -0.20 | 0.13 | 1.48 | 2.03 | 1.93 | -0.05 | 0.42 | -0.23 | 1.913 | 0.474 | 54.74 | 12.4 |
| 11.5 | 3.55 | 3.36 | 3.28 | -0.11 | -0.13 | 0.24 | 1.84 | 2.10 | 2.45 | -0.05 | 0.27 | -0.20 | 1.924 | 0.553 | 64.51 | 13.2 |
| 11.6 | 3.52 | 3.54 | 3.40 | -0.04 | -0.19 | 0.22 | 1.99 | 2.04 | 2.39 | -0.19 | 0.51 | -0.18 | 1.946 | 0.550 | 64.63 | 13.5 |
| 11.7 | 3.35 | 3.34 | 2.97 | -0.04 | -0.43 | 0.23 | 2.01 | 2.20 | 2.67 | -0.18 | 0.19 | -0.05 | 1.894 | 0.605 | 71.72 | 13.6 |
| 11.8 | 3.40 | 3.30 | 3.07 | 0.04 | -0.30 | 0.20 | 2.05 | 2.27 | 2.32 | -0.27 | 0.18 | -0.10 | 1.897 | 0.583 | 69.74 | 13.3 |
| 11.9 | 3.10 | 3.15 | 2.57 | 0.06 | -0.38 | 0.23 | 2.15 | 2.32 | 2.19 | -0.17 | 0.16 | -0.12 | 1.820 | 0.610 | 73.52 | 12.7 |
| 12.0 | 3.17 | 2.95 | 2.94 | 0.01 | -0.49 | 0.27 | 2.31 | 2.61 | 2.25 | -0.12 | 0.15 | -0.08 | 1.854 | 0.645 | 78.41 | 13.6 |
| 12.1 | 3.03 | 2.92 | 2.74 | -0.11 | -0.43 | 0.27 | 2.37 | 2.28 | 2.26 | -0.17 | 0.04 | 0.02 | 1.816 | 0.634 | 77.77 | 12.9 |
| 12.2 | 2.95 | 2.98 | 3.08 | -0.02 | -0.32 | 0.22 | 2.34 | 2.40 | 2.23 | -0.33 | 0.06 | 0.01 | 1.844 | 0.630 | 77.86 | 13.1 |
| 12.3 | 2.90 | 3.01 | 3.15 | 0.09 | -0.50 | 0.36 | 2.45 | 2.54 | 2.58 | -0.23 | -0.05 | 0.10 | 1.865 | 0.677 | 84.35 | 14.0 |
| 12.4 | 2.75 | 2.81 | 2.93 | -0.02 | -0.39 | 0.12 | 2.36 | 2.54 | 2.39 | -0.24 | -0.04 | 0.14 | 1.810 | 0.671 | 84.29 | 13.3 |
| 12.5 | 2.88 | 2.92 | 3.03 | -0.01 | -0.42 | 0.26 | 2.23 | 2.44 | 2.37 | -0.43 | -0.04 | 0.16 | 1.832 | 0.641 | 81.18 | 13.1 |
| 12.6 | 2.81 | 2.73 | 3.00 | 0.14 | -0.44 | 0.10 | 2.78 | 2.82 | 2.84 | -0.51 | -0.11 | 0.12 | 1.850 | 0.760 | 97.05 | 15.0 |
| 12.7 | 2.21 | 2.35 | 2.76 | 0.26 | -0.35 | -0.05 | 2.78 | 2.72 | 3.04 | -0.37 | -0.30 | 0.18 | 1.758 | 0.809 | 104.10 | 14.9 |
| 12.8 | 2.46 | 2.54 | 2.33 | 0.20 | -0.36 | 0.12 | 2.51 | 2.89 | 3.16 | -0.31 | -0.07 | 0.03 | 1.761 | 0.810 | 105.12 | 15.0 |
| 12.9 | 2.21 | 1.97 | 2.24 | 0.37 | -0.48 | 0.01 | 2.93 | 3.01 | 2.92 | -0.36 | -0.25 | 0.07 | 1.701 | 0.868 | 113.43 | 15.6 |
| 13.0 | 1.93 | 1.80 | 2.15 | 0.37 | -0.36 | 0.10 | 2.86 | 2.58 | 2.91 | -0.20 | -0.38 | 0.09 | 1.638 | 0.849 | 111.92 | 14.8 |
| 13.1 | 1.92 | 2.16 | 2.09 | 0.37 | -0.35 | 0.04 | 2.57 | 2.40 | 2.94 | -0.20 | -0.35 | 0.16 | 1.643 | 0.802 | 106.48 | 14.0 |
| 13.2 | 1.75 | 2.07 | 2.01 | 0.43 | -0.27 | -0.06 | 2.66 | 2.55 | 3.12 | -0.13 | -0.55 | 0.12 | 1.633 | 0.850 | 113.77 | 14.7 |
| 13.3 | 1.62 | 2.12 | 1.75 | 0.36 | -0.02 | -0.07 | 2.58 | 2.62 | 3.07 | -0.02 | -0.57 | 0.01 | 1.603 | 0.861 | 116.00 | 14.7 |
| 13.4 | 1.63 | 1.91 | 1.61 | 0.41 | -0.06 | -0.07 | 2.44 | 2.59 | 2.99 | -0.08 | -0.35 | 0.00 | 1.564 | 0.854 | 115.95 | 14.5 |
| 13.5 | 1.53 | 1.89 | 1.52 | 0.43 | -0.03 | 0.05 | 2.26 | 2.56 | 2.85 | 0.06 | -0.36 | -0.01 | 1.531 | 0.835 | 114.22 | 13.9 |
| 13.6 | 1.54 | 1.80 | 1.43 | 0.38 | 0.01 | 0.10 | 2.14 | 2.48 | 2.70 | 0.13 | -0.38 | 0.01 | 1.500 | 0.813 | 112.09 | 13.3 |
| 13.7 | 1.62 | 1.86 | 1.50 | 0.25 | 0.13 | -0.02 | 2.09 | 2.50 | 2.63 | 0.23 | -0.34 | 0.09 | 1.514 | 0.795 | 110.45 | 12.9 |
| 13.8 | 1.71 | 1.84 | 1.26 | 0.21 | 0.14 | -0.04 | 2.12 | 2.37 | 2.69 | 0.11 | -0.20 | 0.01 | 1.497 | 0.800 | 111.88 | 13.1 |
| 13.9 | 1.58 | 1.74 | 1.30 | 0.12 | 0.09 | 0.00 | 2.10 | 2.35 | 2.47 | 0.10 | -0.20 | -0.05 | 1.469 | 0.786 | 110.75 | 12.5 |
| 14.0 | 1.47 | 1.74 | 1.13 | 0.00 | 0.07 | 0.07 | 2.31 | 2.65 | 2.83 | -0.01 | -0.31 | -0.03 | 1.486 | 0.872 | 123.80 | 14.4 |
| 14.1 | 1.34 | 1.50 | 0.82 | 0.19 | 0.19 | 0.01 | 2.10 | 2.66 | 2.73 | -0.10 | -0.23 | -0.04 | 1.414 | 0.882 | 126.11 | 14.6 |
| 14.2 | 1.51 | 1.42 | 0.96 | 0.18 | 0.20 | 0.17 | 2.08 | 2.55 | 2.35 | -0.06 | -0.14 | -0.12 | 1.407 | 0.828 | 119.10 | 13.4 |
| 14.3 | 1.45 | 1.55 | 1.02 | 0.28 | 0.17 | 0.21 | 2.28 | 2.50 | 2.50 | 0.02 | -0.13 | 0.09 | 1.434 | 0.847 | 122.69 | 13.9 |
| 14.4 | 1.31 | 1.59 | 0.90 | 0.28 | 0.09 | 0.05 | 2.09 | 2.58 | 2.41 | 0.03 | -0.09 | 0.13 | 1.404 | 0.840 | 122.62 | 13.6 |
| 14.5 | 1.31 | 1.53 | 0.83 | 0.29 | 0.16 | 0.09 | 2.17 | 2.75 | 2.24 | 0.08 | -0.09 | 0.04 | 1.397 | 0.853 | 125.39 | 13.9 |
| 14.6 | 1.29 | 1.32 | 0.87 | 0.23 | 0.05 | 0.14 | 1.93 | 2.63 | 2.07 | 0.10 | -0.03 | 0.07 | 1.352 | 0.817 | 120.93 | 12.9 |
| 14.7 | 1.36 | 1.23 | 0.85 | 0.23 | 0.09 | 0.06 | 2.01 | 2.66 | 2.04 | 0.12 | -0.09 | 0.15 | 1.352 | 0.826 | 123.13 | 13.0 |
| 14.8 | 1.25 | 0.87 | 0.79 | 0.21 | 0.07 | 0.03 | 2.01 | 2.54 | 1.87 | 0.12 | -0.03 | 0.09 | 1.289 | 0.830 | 124.52 | 13.1 |
| 14.9 | 1.26 | 0.91 | 0.90 | 0.13 | -0.01 | 0.00 | 1.95 | 2.37 | 1.97 | 0.09 | -0.08 | 0.06 | 1.295 | 0.808 | 122.07 | 12.5 |
| 15.0 | 1.17 | 0.77 | 0.71 | 0.17 | 0.04 | 0.05 | 2.07 | 2.45 | 1.86 | 0.17 | -0.11 | 0.11 | 1.262 | 0.842 | 128.04 | 13.4 |
| 15.1 | 1.04 | 0.70 | 0.78 | 0.11 | 0.09 | -0.04 | 1.90 | 2.06 | 1.61 | 0.17 | -0.03 | 0.11 | 1.200 | 0.773 | 118.30 | 11.7 |
| 15.2 | 1.18 | 0.97 | 1.11 | 0.08 | -0.02 | -0.04 | 1.86 | 2.06 | 1.63 | 0.08 | -0.02 | 0.05 | 1.271 | 0.727 | 112.06 | 10.6 |
| 15.3 | 1.04 | 0.79 | 1.03 | 0.16 | -0.05 | -0.03 | 1.93 | 2.01 | 1.75 | 0.10 | -0.09 | 0.05 | 1.241 | 0.764 | 118.41 | 11.5 |
| 15.4 | 0.93 | 0.77 | 0.91 | 0.16 | 0.01 | 0.01 | 1.70 | 1.83 | 1.64 | 0.13 | -0.19 | 0.02 | 1.183 | 0.728 | 113.57 | 10.7 |
| 15.5 | 1.09 | 0.96 | 1.02 | 0.16 | 0.06 | -0.04 | 1.69 | 1.88 | 1.70 | 0.12 | -0.16 | 0.10 | 1.235 | 0.710 | 111.49 | 10.2 |
| 15.6 | 0.99 | 0.92 | 1.04 | 0.20 | 0.09 | -0.02 | 1.74 | 1.85 | 1.65 | 0.10 | -0.15 | -0.02 | 1.223 | 0.715 | 113.02 | 10.4 |
| 15.7 | 1.01 | 0.97 | 1.04 | 0.15 | 0.10 | 0.01 | 1.61 | 1.85 | 1.67 | 0.16 | -0.12 | 0.00 | 1.223 | 0.700 | 111.47 | 10.0 |
| 15.8 | 0.98 | 0.77 | 0.97 | 0.17 | 0.13 | 0.05 | 1.60 | 2.01 | 1.71 | 0.19 | -0.08 | 0.04 | 1.204 | 0.735 | 117.74 | 10.8 |
| 15.9 | 0.94 | 0.69 | 0.90 | 0.10 | 0.08 | 0.01 | 1.47 | 1.68 | 1.60 | 0.23 | -0.05 | 0.09 | 1.147 | 0.689 | 111.03 | 9.7 |
| 16.0 | 1.15 | 0.88 | 1.01 | 0.12 | 0.07 | -0.05 | 1.55 | 1.73 | 1.65 | 0.26 | -0.10 | 0.05 | 1.212 | 0.677 | 109.85 | 9.4 |
| 16.1 | 0.95 | 0.74 | 0.81 | 0.02 | 0.11 | 0.00 | 1.59 | 1.69 | 1.57 | 0.28 | -0.07 | 0.01 | 1.153 | 0.702 | 114.53 | 10.0 |
| 16.2 | 1.01 | 0.90 | 0.97 | 0.02 | 0.08 | 0.00 | 1.40 | 1.56 | 1.42 | 0.18 | -0.06 | 0.05 | 1.164 | 0.627 | 103.03 | 8.3 |
| 16.3 | 1.06 | 0.89 | 1.03 | 0.05 | 0.10 | 0.00 | 1.49 | 1.64 | 1.50 | 0.22 | -0.02 | 0.02 | 1.190 | 0.649 | 107.29 | 8.8 |
| 16.4 | 1.00 | 0.87 | 1.01 | 0.02 | 0.04 | -0.01 | 1.39 | 1.60 | 1.48 | 0.24 | -0.03 | 0.03 | 1.169 | 0.637 | 105.81 | 8.5 |
| 16.5 | 1.03 | 0.84 | 1.06 | -0.04 | 0.01 | 0.03 | 1.34 | 1.59 | 1.50 | 0.24 | -0.04 | 0.04 | 1.173 | 0.631 | 105.50 | 8.4 |
| 16.6 | 1.06 | 0.83 | 0.99 | -0.08 | 0.02 | -0.01 | 1.32 | 1.52 | 1.54 | 0.22 | -0.10 | 0.03 | 1.163 | 0.628 | 105.58 | 8.3 |
| 16.7 | 1.13 | 0.89 | 0.96 | -0.06 | 0.06 | 0.02 | 1.24 | 1.40 | 1.43 | 0.18 | -0.12 | 0.03 | 1.156 | 0.587 | 99.30 | 7.5 |
| 16.8 | 1.16 | 0.97 | 1.01 | -0.10 | 0.09 | 0.04 | 1.38 | 1.59 | 1.55 | 0.15 | -0.14 | 0.09 | 1.200 | 0.628 | 106.94 | 8.4 |
| 16.9 | 1.14 | 0.89 | 1.02 | -0.08 | 0.09 | -0.06 | 1.29 | 1.51 | 1.43 | 0.15 | -0.09 | 0.09 | 1.173 | 0.600 | 102.79 | 7.8 |
| 17.0 | 1.11 | 0.76 | 0.87 | -0.15 | 0.15 | -0.05 | 1.26 | 1.42 | 1.42 | 0.17 | -0.11 | 0.04 | 1.131 | 0.605 | 104.19 | 8.1 |
| 17.1 | 1.24 | 0.95 | 1.00 | -0.21 | 0.16 | -0.02 | 1.25 | 1.30 | 1.27 | 0.10 | -0.08 | 0.04 | 1.165 | 0.546 | 94.56 | 6.8 |
| 17.2 | 1.19 | 0.99 | 1.00 | -0.19 | 0.13 | -0.03 | 1.34 | 1.38 | 1.36 | 0.00 | -0.04 | 0.06 | 1.181 | 0.575 | 100.32 | 7.4 |
| 17.3 | 1.25 | 1.09 | 1.16 | -0.12 | 0.13 | -0.08 | 1.36 | 1.46 | 1.38 | -0.05 | -0.04 | 0.08 | 1.223 | 0.572 | 100.28 | 7.3 |
| 17.4 | 1.20 | 0.94 | 1.05 | -0.06 | 0.14 | -0.02 | 1.34 | 1.52 | 1.47 | -0.04 | -0.05 | 0.01 | 1.195 | 0.605 | 106.69 | 7.9 |
| 17.5 | 1.25 | 0.98 | 1.17 | -0.02 | 0.14 | -0.07 | 1.33 | 1.44 | 1.44 | 0.01 | -0.03 | 0.04 | 1.212 | 0.579 | 102.75 | 7.4 |
| 18.0 | 1.26 | 1.02 | 0.98 | -0.06 | 0.10 | -0.01 | 1.44 | 1.35 | 1.54 | 0.00 | 0.09 | -0.03 | 1.203 | 0.600 | 109.44 | 7.8 |
| 18.5 | 1.12 | 1.06 | 0.98 | -0.01 | 0.07 | -0.06 | 1.29 | 1.48 | 1.48 | -0.06 | 0.09 | 0.02 | 1.188 | 0.597 | 111.93 | 7.6 |
| 19.0 | 1.20 | 0.94 | 0.92 | 0.04 | -0.06 | 0.00 | 1.41 | 1.47 | 1.42 | -0.01 | 0.04 | -0.01 | 1.179 | 0.607 | 116.92 | 7.9 |
| 19.5 | 1.09 | 0.88 | 0.79 | 0.05 | -0.01 | -0.09 | 1.39 | 1.31 | 1.20 | 0.03 | -0.01 | -0.02 | 1.121 | 0.580 | 114.55 | 7.4 |
| 20.0 | 1.02 | 0.87 | 0.85 | 0.08 | 0.07 | 0.01 | 1.35 | 1.37 | 1.30 | 0.12 | 0.01 | -0.06 | 1.127 | 0.596 | 120.76 | 7.6 |
| 20.5 | 0.94 | 0.78 | 0.90 | -0.06 | 0.00 | -0.04 | 1.43 | 1.31 | 1.37 | 0.05 | 0.12 | -0.03 | 1.118 | 0.613 | 127.30 | 8.0 |
| 21.0 | 0.92 | 0.76 | 0.83 | 0.04 | -0.05 | -0.07 | 1.42 | 1.30 | 1.34 | 0.05 | 0.08 | -0.01 | 1.101 | 0.613 | 130.52 | 8.1 |
| 21.5 | 0.82 | 0.68 | 0.63 | -0.04 | 0.00 | 0.00 | 1.40 | 1.37 | 1.23 | 0.07 | 0.01 | -0.06 | 1.054 | 0.632 | 137.68 | 8.7 |
| 22.0 | 0.82 | 0.70 | 0.77 | -0.03 | -0.03 | 0.03 | 1.33 | 1.29 | 1.20 | 0.01 | 0.00 | -0.06 | 1.061 | 0.600 | 133.88 | 7.9 |
| 22.5 | 0.79 | 0.58 | 0.75 | -0.03 | 0.03 | 0.03 | 1.42 | 1.30 | 1.25 | 0.08 | -0.03 | 0.00 | 1.050 | 0.631 | 143.78 | 8.7 |
| 23.0 | 0.58 | 0.53 | 0.51 | -0.06 | 0.04 | 0.01 | 1.30 | 1.21 | 1.19 | 0.05 | -0.03 | -0.03 | 0.971 | 0.635 | 148.03 | 9.4 |
| 23.5 | 0.46 | 0.52 | 0.54 | -0.08 | 0.00 | 0.06 | 1.26 | 1.13 | 1.10 | 0.02 | -0.01 | -0.06 | 0.942 | 0.618 | 147.14 | 9.3 |
| 24.0 | 0.45 | 0.44 | 0.47 | -0.04 | 0.02 | 0.09 | 1.04 | 1.06 | 1.00 | 0.01 | -0.03 | 0.04 | 0.889 | 0.581 | 141.34 | 9.0 |
| 24.5 | 0.51 | 0.47 | 0.43 | -0.01 | 0.03 | 0.02 | 1.08 | 0.96 | 1.09 | 0.01 | 0.04 | 0.03 | 0.898 | 0.582 | 144.50 | 8.9 |
| 25.0 | 0.55 | 0.46 | 0.48 | 0.02 | 0.00 | 0.02 | 0.99 | 0.96 | 0.96 | -0.01 | 0.01 | -0.02 | 0.891 | 0.544 | 137.84 | 8.0 |

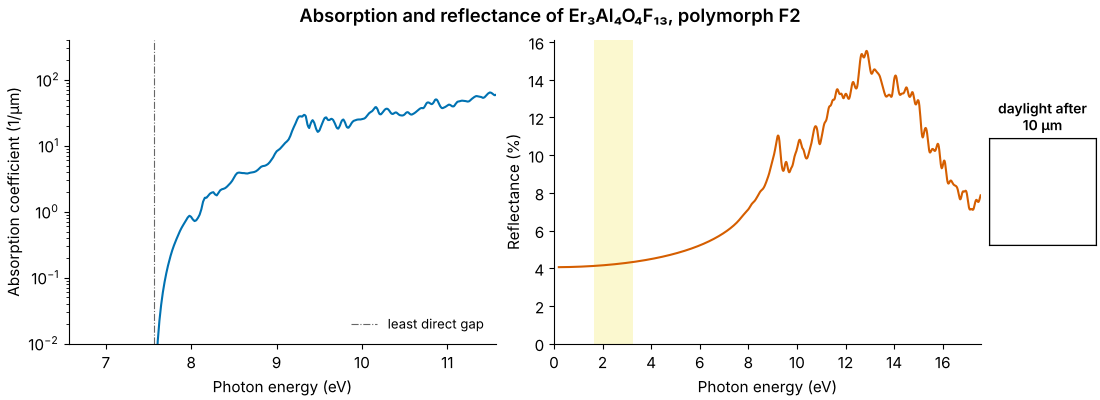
The absorption coefficient of the mean permittivity (left), and the reflectance face on as a mean over polarisations, smoothed by 0.05 eV (middle), moved up by 1.27 eV to HSE06's gap. Yellow marks the visible range. The square is the colour of daylight after 10 µm of the crystal, with no loss to reflection.

Daylight that has passed 10 µm of the crystal has the CIELAB coordinates L* 100, a* 0, b* 0, which is colourless. With no shift it has L* 100, a* 0, b* 0, which is colourless. Daylight and the eye are the CIE's standards, D65 and the observer of 1931.

These are the most prominent peaks of the mean ε₂ between bands below 18 eV, after smoothing by 0.1 eV. The shares are those of the transitions within 0.25 eV of each, by the shells on which they start and end.

| Energy (eV) | ε₂ | Largest shares |
| --- | --- | --- |
| 12.80 | 2.90 | F p → Er d 50% and O p → Er d 12% |

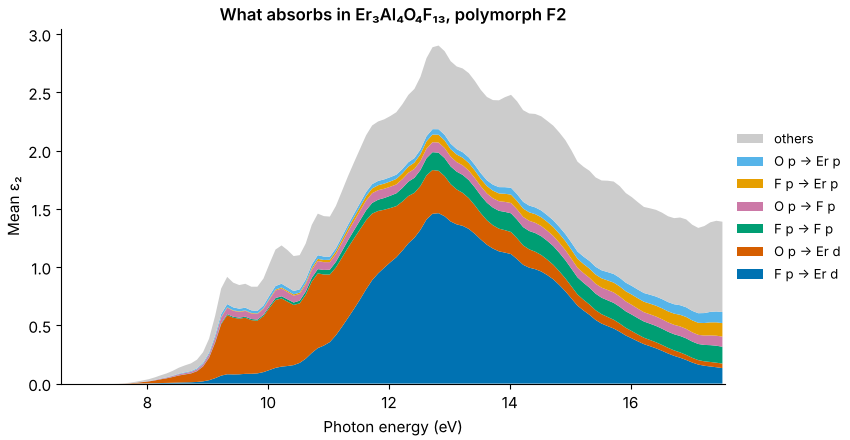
The mean ε₂, moved up by 1.27 eV to HSE06's gap, smoothed by 0.1 eV and split by the shells on which its transitions start and end. The shares are those at the coarser mesh's points, by the states' weights in the atoms' spheres.

#### Energy loss and films

A fast electron loses energy in proportion to −Im(1/ε), which peaks at a plasmon, where ε₁ passes through zero. A peak at which ε₁ stays far from zero comes from transitions between bands, and the main plasmon can lie above the range shown. Local fields, which are left out, move such peaks, and transitions above 30 eV count here only by their static part. The curve is highest near the end of its range, and isn't reliable there, since local fields can damp such a rise strongly and the calculated bands are running out.

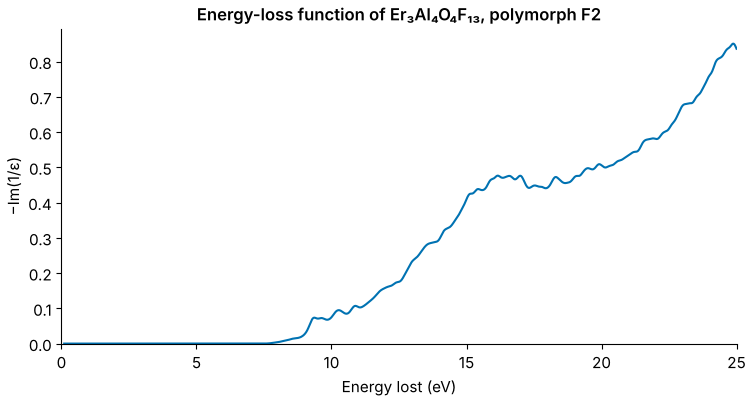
The loss function of the mean permittivity, as fast electrons would see it at small angles, moved up by 1.27 eV to HSE06's gap, smoothed by 0.1 eV.

A free-standing film of thickness d passes the share |(1 − r²) e^(iδ) / (1 − r² e^(2iδ))|² of the light, with r = (√ε − 1)/(√ε + 1) and δ = 2π √ε d/λ. The table gives it in %, for the mean permittivity.

| Wavelength (nm) | 50 nm | 200 nm | 1000 nm |
| --- | --- | --- | --- |
| 193 | 94.3 | 84.4 | 85.1 |
| 248 | 84.9 | 82.6 | 83.4 |
| 355 | 84.6 | 89.9 | 85.6 |
| 405 | 86.2 | 84.2 | 84.3 |
| 486 | 88.7 | 91.7 | 91.9 |
| 589 | 91.4 | 99.9 | 97.0 |
| 656 | 92.7 | 98.9 | 86.2 |
| 1064 | 96.8 | 85.5 | 95.7 |
| 1550 | 98.4 | 86.5 | 99.4 |
| 2500 | 99.4 | 92.3 | 94.1 |

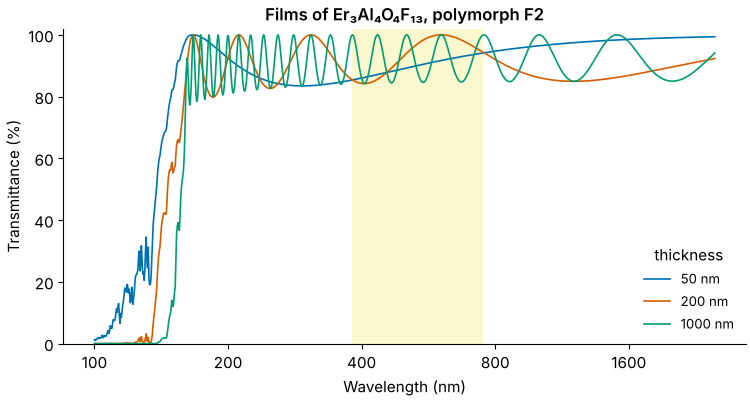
The transmittance of free-standing films of fine grains, with their interference fringes, moved up by 1.27 eV to HSE06's gap. Yellow marks the visible range.

#### Refractive index

Under the gap the principal indices are the roots of the tensor's eigenvalues, and the birefringence is the greatest less the least. The lattice's part, which lowers the index in the infrared, is left out.

| Wavelength (nm) | Least | Middle | Greatest | Mean | Birefringence |
| --- | --- | --- | --- | --- | --- |
| 193 | 1.584 | 1.610 | 1.634 | 1.609 | 0.049 |
| 248 | 1.538 | 1.562 | 1.579 | 1.560 | 0.040 |
| 355 | 1.510 | 1.531 | 1.545 | 1.529 | 0.035 |
| 405 | 1.504 | 1.525 | 1.539 | 1.523 | 0.034 |
| 486 | 1.499 | 1.519 | 1.532 | 1.517 | 0.033 |
| 589 | 1.495 | 1.515 | 1.528 | 1.513 | 0.033 |
| 656 | 1.494 | 1.513 | 1.526 | 1.511 | 0.032 |
| 1064 | 1.490 | 1.509 | 1.521 | 1.507 | 0.032 |
| 1550 | 1.488 | 1.508 | 1.520 | 1.505 | 0.031 |
| 2500 | 1.488 | 1.507 | 1.519 | 1.505 | 0.031 |
| 5000 | 1.487 | 1.507 | 1.519 | 1.504 | 0.031 |

The Abbe number is (n₅₈₉ − 1)/(n₄₈₆ − n₆₅₆) = 0.5127/0.00586 = 87. Infrared phonons and excitons, which are missing, would both lower it.

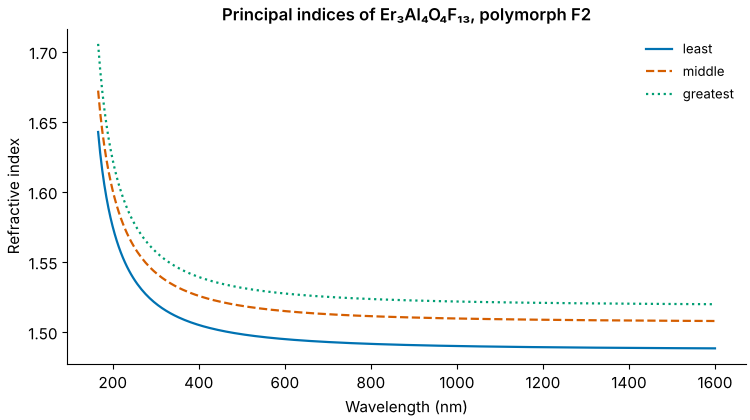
The three principal refractive indices where the crystal doesn't absorb by direct transitions, moved up by 1.27 eV to HSE06's gap. The lattice's part is left out.

Up to 5.68 eV the mean permittivity fits Sellmeier's form n² = 1.4531 + 0.8096 λ²/(λ² − 0.01067), with λ in µm, and misses by 7.4e-05 as a root mean square. From it come the group index, n − λ dn/dλ, and the dispersion of the group velocity, λ³/(2πc²) d²n/dλ². The lattice's part, which turns the dispersion negative in the infrared, is left out.

| Wavelength (nm) | Index | Group index | Dispersion (fs²/mm) |
| --- | --- | --- | --- |
| 248 | 1.560 | 1.691 | 217 |
| 355 | 1.529 | 1.582 | 112 |
| 405 | 1.523 | 1.562 | 92 |
| 486 | 1.517 | 1.543 | 72 |
| 589 | 1.513 | 1.530 | 57 |
| 656 | 1.511 | 1.525 | 50 |
| 1064 | 1.507 | 1.512 | 29 |
| 1550 | 1.505 | 1.508 | 20 |
| 2500 | 1.505 | 1.506 | 12 |

#### Excitons

The gap is indirect, so this is the exciton between the two band edges, and not the one that light makes directly. The band structure's run gave the edges' curvatures along x, y and z, as inverse masses in units of the free electron's: 0.136, -0.010, 0.031 for holes and 1.638, 1.564, 1.596 for electrons. Their means are 0.052 and 1.599, so the reduced mass is μ = 1/(0.052 + 1.599) = 0.605. With the electronic permittivity ε = 2.26, the hydrogen model binds an exciton by 13.606 eV × μ/ε² = 1609 meV, at a radius of 0.529 Å × ε/μ = 2.0 Å. That radius is under 8 Å, the least at which the model is trusted here, so the number only says that the exciton is tightly bound.

#### Error bars

Each value was found again from the coarser mesh's spectrum, and with the gap raised by its own error bar. Its error bar is the root of the sum of the two changes' squares. That covers the sampling of the Brillouin zone alone. The last column has each value with r²SCAN+rVV10's own gap, and so shows how much it hangs on the functional. Neither covers excitons, local fields or the lattice's motion.

|  | Finer mesh | Coarser mesh | Gap raised by its error bar | ± | With no shift |
| --- | --- | --- | --- | --- | --- |
| Mean electronic permittivity after the shift | 2.263 | 2.262 | 2.262 | 0.000 | 2.372 |
| Least principal permittivity | 2.212 | 2.212 | 2.212 | 0.000 | 2.314 |
| Greatest principal permittivity | 2.306 | 2.306 | 2.306 | 0.000 | 2.422 |
| Mean index at 589 nm | 1.5127 | 1.5126 | 1.5126 | 0.0001 | 1.5516 |
| Birefringence at 589 nm without local fields | 0.0326 | 0.0326 | 0.0326 | 0.0000 | 0.0371 |
| Abbe number | 87.5 | 87.5 | 87.5 | 0.1 | 68.8 |
| Energy at which absorption first reaches 1 per µm (eV) | 8.110 | 8.122 | 8.112 | 0.012 | 6.855 |
| Absorption 0.5 eV above the least direct gap (1/µm) | 0.77 | 0.79 | 0.77 | 0.02 | 0.64 |
| Absorption 1 eV above the least direct gap (1/µm) | 3.90 | 3.52 | 3.91 | 0.39 | 3.31 |
| Reflectance at 589 nm (%) | 4.16 | 4.16 | 4.16 | 0.00 | 4.67 |

The error bar of HSE06's gaps is the 0.0022 eV between its two meshes, and covers the mesh alone.

#### Limits

The shift rests on HSE06. Another hybrid can give another gap, which the error bars don't cover.

The exciton's radius is too small for the hydrogen model, so its binding is only a rough size.

Local fields differ between the axes, so they can change the birefringence by far more than its error bar here. A self-consistent response to a field includes them, and this spectrum doesn't.



Further known sources of error: the limited number of empty bands.

## Carrier masses of Er3Al4O4F13 (F2)

The bands are VASP's, in r²SCAN, with a Hubbard U where the polymorph has one.

The values are those of state F2-1, which stands for the polymorph.

### The bands

The cell, in Å, is the one relaxed in r²SCAN+rVV10, with 24 atoms. Tensors below are in its Cartesian frame, directions in square brackets are the nearest short multiples of its vectors, within 8°, and k-points are fractions of its reciprocal vectors.

```
    4.8286     0.0041    -0.0195
   -0.2765     7.2068    -0.0030
   -2.2514    -0.9110     7.8527
```

The density was found in r²SCAN with spin–orbit coupling, in VASP, with plane waves to 500 eV on a 6×4×4 mesh. rVV10, which serves the forces, is left out.

VASP printed these iterations, with the energy, its change and the residuals:

```
       N       E                     dE             d eps       ncg     rms          rms(c)
DAV:   1    -0.288605612599E+03   -0.28861E+03   -0.45369E+00 70790   0.177E+01    0.333E+00
DAV:   2    -0.288629512018E+03   -0.23899E-01   -0.37297E-01 72750   0.404E+00    0.334E+00
DAV:   3    -0.288623869271E+03    0.56427E-02   -0.35014E-02 72010   0.143E+00    0.330E+00
DAV:   4    -0.288613170439E+03    0.10699E-01   -0.18789E-02 74160   0.100E+00    0.220E+00
DAV:   5    -0.288609656634E+03    0.35138E-02   -0.11740E-02 72200   0.602E-01    0.541E-01
DAV:   6    -0.288609470942E+03    0.18569E-03   -0.10420E-03 73150   0.263E-01    0.169E-01
DAV:   7    -0.288609382035E+03    0.88906E-04   -0.14074E-04 39900   0.145E-01    0.735E-02
DAV:   8    -0.288609388686E+03   -0.66510E-05   -0.47125E-04 58880   0.132E-01    0.393E-02
DAV:   9    -0.288609379293E+03    0.93935E-05   -0.25218E-05 30650   0.821E-02    0.218E-02
DAV:  10    -0.288609378978E+03    0.31471E-06   -0.17086E-05 27930   0.645E-02
   1 F= -.28860938E+03 E0= -.28860938E+03  d E =-.697280E-19  mag=     0.0000    -0.0000    -0.0000
```

Transport needs the bands' slopes within a few kT of each edge, which a uniform mesh smooths over where a valley is narrow. So the levels were found on a 10×6×6 mesh, and its spacing was then halved, up to three times, wherever a band bends sharply near an edge. That gave 227 distinct k-points, 184 of them on the uniform mesh. 10 valence and 6 conduction bands come within 1.2 eV of the edges, and BoltzTraP2 fitted each by a Fourier series that reaches 87 Å in real space. The density, the levels and the fit took 4796 s on 60 CPUs (AMD EPYC).

These are the levels in eV that VASP returned at the 160 k-points that come nearest to either edge, with the nearest first. V1 is the highest valence level and C1 the lowest conduction level.

| k | V3 | V2 | V1 | C1 | C2 | C3 |
| --- | --- | --- | --- | --- | --- | --- |
| (0, 0, 0) | 1.5416 | 1.7893 | 1.7893 | 8.1614 | 8.1614 | 8.7158 |
| (0, 0.167, 0.5) | 1.5351 | 1.7965 | 1.7995 | 8.5023 | 8.5062 | 9.2048 |
| (0, 0, 0.5) | 1.5274 | 1.7980 | 1.7980 | 8.5037 | 8.5037 | 9.1373 |
| (0, 0.333, 0.5) | 1.5608 | 1.7946 | 1.7977 | 8.5013 | 8.5054 | 9.3553 |
| (0, 0.167, −0.333) | 1.5335 | 1.7943 | 1.7974 | 8.4416 | 8.4477 | 8.9420 |
| (0.1, 0.167, 0.5) | 1.5347 | 1.7928 | 1.7969 | 8.5105 | 8.5132 | 9.2095 |
| (0, 0, 0.333) | 1.5308 | 1.7956 | 1.7961 | 8.4353 | 8.4386 | 8.8877 |
| (0, 0.167, 0.333) | 1.5403 | 1.7926 | 1.7955 | 8.4787 | 8.4811 | 9.0133 |
| (0.1, 0.333, 0.5) | 1.5593 | 1.7905 | 1.7952 | 8.5118 | 8.5144 | 9.3390 |
| (0, 0.083, −0.25) | 1.5327 | 1.7929 | 1.7948 | 8.3494 | 8.3550 | 8.8010 |
| (0.1, 0.167, 0.333) | 1.5370 | 1.7905 | 1.7942 | 8.5103 | 8.5121 | 9.1609 |
| (0, 0.333, −0.333) | 1.5577 | 1.7911 | 1.7941 | 8.4776 | 8.4825 | 9.1629 |
| (0, 0.5, 0.5) | 1.5754 | 1.7941 | 1.7941 | 8.5018 | 8.5018 | 9.4200 |
| (0, 0, 0.25) | 1.5343 | 1.7934 | 1.7939 | 8.3493 | 8.3531 | 8.7935 |
| (0.1, 0.333, 0.333) | 1.5636 | 1.7887 | 1.7933 | 8.5129 | 8.5165 | 9.3749 |
| (0.05, 0.083, −0.25) | 1.5358 | 1.7909 | 1.7930 | 8.3424 | 8.3461 | 8.8010 |
| (0, 0.333, 0.333) | 1.5630 | 1.7895 | 1.7926 | 8.5007 | 8.5046 | 9.2789 |
| (0, 0.083, −0.167) | 1.5365 | 1.7903 | 1.7921 | 8.2646 | 8.2696 | 8.7508 |
| (0, 0, 0.167) | 1.5379 | 1.7912 | 1.7917 | 8.2552 | 8.2581 | 8.7439 |
| (0.05, 0, −0.25) | 1.5352 | 1.7907 | 1.7915 | 8.3389 | 8.3409 | 8.7914 |
| (0.1, 0.167, −0.333) | 1.5370 | 1.7875 | 1.7914 | 8.4502 | 8.4531 | 8.9602 |
| (0, 0.167, −0.167) | 1.5382 | 1.7882 | 1.7912 | 8.3171 | 8.3238 | 8.7840 |
| (0, 0.083, 0.167) | 1.5411 | 1.7894 | 1.7911 | 8.2940 | 8.2958 | 8.7587 |
| (0.1, 0, 0.5) | 1.5264 | 1.7891 | 1.7904 | 8.5143 | 8.5152 | 9.1648 |
| (0, 0.083, −0.083) | 1.5401 | 1.7884 | 1.7901 | 8.2057 | 8.2093 | 8.7277 |
| (0, 0, 0.083) | 1.5406 | 1.7897 | 1.7900 | 8.1860 | 8.1875 | 8.7216 |
| (0.05, 0, 0.167) | 1.5328 | 1.7893 | 1.7896 | 8.3005 | 8.3057 | 8.7591 |
| (0, 0.167, 0.167) | 1.5452 | 1.7866 | 1.7895 | 8.3649 | 8.3672 | 8.8046 |
| (0, 0.5, 0.333) | 1.5742 | 1.7891 | 1.7895 | 8.4974 | 8.4997 | 9.3577 |
| (0, 0.083, 0.083) | 1.5428 | 1.7878 | 1.7895 | 8.2224 | 8.2239 | 8.7310 |
| (0.05, −0.083, 0.167) | 1.5315 | 1.7878 | 1.7893 | 8.3046 | 8.3119 | 8.7656 |
| (0.05, 0, −0.167) | 1.5379 | 1.7886 | 1.7892 | 8.2539 | 8.2546 | 8.7467 |
| (0, 0.083, 0) | 1.5424 | 1.7874 | 1.7891 | 8.1901 | 8.1925 | 8.7220 |
| (0, 0.167, −0.083) | 1.5417 | 1.7855 | 1.7885 | 8.2747 | 8.2803 | 8.7556 |
| (0.1, 0, 0.333) | 1.5245 | 1.7875 | 1.7882 | 8.4932 | 8.4974 | 9.0227 |
| (0.05, 0.083, 0.083) | 1.5411 | 1.7862 | 1.7880 | 8.2630 | 8.2658 | 8.7427 |
| (0.05, 0.083, −0.083) | 1.5415 | 1.7861 | 1.7880 | 8.2221 | 8.2240 | 8.7342 |
| (0.05, 0, 0.083) | 1.5362 | 1.7876 | 1.7878 | 8.2247 | 8.2286 | 8.7297 |
| (0, 0.167, 0.083) | 1.5458 | 1.7846 | 1.7876 | 8.3028 | 8.3060 | 8.7633 |
| (0.05, −0.083, −0.167) | 1.5390 | 1.7861 | 1.7876 | 8.2885 | 8.2901 | 8.7591 |
| (0.1, 0, −0.333) | 1.5312 | 1.7863 | 1.7875 | 8.4357 | 8.4366 | 8.8968 |
| (0.05, 0, −0.083) | 1.5392 | 1.7872 | 1.7875 | 8.1981 | 8.1989 | 8.7262 |
| (0.1, 0.333, −0.333) | 1.5570 | 1.7827 | 1.7874 | 8.4932 | 8.4950 | 9.1763 |
| (0.05, −0.083, 0.083) | 1.5349 | 1.7859 | 1.7874 | 8.2386 | 8.2445 | 8.7356 |
| (0.05, 0.083, 0) | 1.5423 | 1.7854 | 1.7872 | 8.2203 | 8.2223 | 8.7302 |
| (0, 0.167, 0) | 1.5446 | 1.7842 | 1.7871 | 8.2690 | 8.2733 | 8.7492 |
| (0.05, 0, 0) | 1.5386 | 1.7869 | 1.7870 | 8.1872 | 8.1896 | 8.7207 |
| (0.05, 0.167, −0.083) | 1.5441 | 1.7834 | 1.7868 | 8.2930 | 8.2966 | 8.7654 |
| (0.05, −0.083, 0) | 1.5379 | 1.7848 | 1.7863 | 8.2105 | 8.2149 | 8.7267 |
| (0.05, −0.083, −0.083) | 1.5393 | 1.7848 | 1.7863 | 8.2286 | 8.2315 | 8.7339 |
| (0.1, 0.167, 0.167) | 1.5416 | 1.7827 | 1.7862 | 8.4481 | 8.4514 | 8.9031 |
| (0.05, 0.167, 0) | 1.5461 | 1.7827 | 1.7860 | 8.2986 | 8.3017 | 8.7624 |
| (0, 0.333, −0.167) | 1.5574 | 1.7825 | 1.7855 | 8.4442 | 8.4498 | 8.9874 |
| (0, 0.25, −0.083) | 1.5484 | 1.7821 | 1.7855 | 8.3647 | 8.3710 | 8.8232 |
| (0.05, 0.25, −0.083) | 1.5494 | 1.7804 | 1.7845 | 8.3814 | 8.3853 | 8.8381 |
| (0, 0.333, 0.167) | 1.5624 | 1.7809 | 1.7840 | 8.4753 | 8.4781 | 9.0507 |
| (0, 0.25, 0) | 1.5508 | 1.7806 | 1.7840 | 8.3670 | 8.3720 | 8.8168 |
| (0.1, 0.5, 0.5) | 1.5858 | 1.7818 | 1.7839 | 8.5119 | 8.5169 | 9.3897 |
| (0.1, 0.333, 0.167) | 1.5658 | 1.7791 | 1.7836 | 8.4981 | 8.5026 | 9.1743 |
| (0.05, −0.167, 0) | 1.5429 | 1.7810 | 1.7836 | 8.2819 | 8.2882 | 8.7548 |
| (0.1, 0.5, 0.333) | 1.5882 | 1.7812 | 1.7834 | 8.5046 | 8.5108 | 9.4074 |
| (0.1, 0, 0.167) | 1.5272 | 1.7830 | 1.7833 | 8.3749 | 8.3822 | 8.8030 |
| (0.05, −0.167, −0.083) | 1.5443 | 1.7807 | 1.7833 | 8.3040 | 8.3088 | 8.7654 |
| (0.1, 0.167, −0.167) | 1.5422 | 1.7795 | 1.7832 | 8.3640 | 8.3664 | 8.8209 |
| (0.1, −0.167, 0.333) | 1.5457 | 1.7810 | 1.7830 | 8.4870 | 8.4959 | 9.0697 |
| (0.1, −0.167, 0.5) | 1.5477 | 1.7809 | 1.7828 | 8.5168 | 8.5231 | 9.2689 |
| (0.1, 0, −0.167) | 1.5346 | 1.7818 | 1.7825 | 8.2960 | 8.2976 | 8.7665 |
| (0.1, 0.083, −0.083) | 1.5382 | 1.7796 | 1.7816 | 8.2833 | 8.2856 | 8.7569 |
| (0.1, 0, 0.083) | 1.5300 | 1.7812 | 1.7814 | 8.3049 | 8.3114 | 8.7575 |
| (0.1, 0.083, 0) | 1.5374 | 1.7792 | 1.7812 | 8.2934 | 8.2970 | 8.7554 |
| (0.1, 0, −0.083) | 1.5343 | 1.7804 | 1.7808 | 8.2575 | 8.2608 | 8.7448 |
| (0.1, 0.167, 0) | 1.5445 | 1.7771 | 1.7806 | 8.3611 | 8.3642 | 8.7996 |
| (0, 0.333, 0) | 1.5600 | 1.7775 | 1.7805 | 8.4416 | 8.4453 | 8.9426 |
| (0.1, 0, 0) | 1.5326 | 1.7802 | 1.7805 | 8.2609 | 8.2659 | 8.7411 |
| (0, 0.5, 0.167) | 1.5718 | 1.7798 | 1.7802 | 8.4911 | 8.4936 | 9.2284 |
| (0.1, −0.083, 0.083) | 1.5329 | 1.7786 | 1.7799 | 8.3117 | 8.3204 | 8.7648 |
| (0.05, −0.25, 0) | 1.5539 | 1.7767 | 1.7796 | 8.3718 | 8.3791 | 8.8236 |
| (0.1, −0.167, 0.167) | 1.5454 | 1.7771 | 1.7791 | 8.3992 | 8.4105 | 8.8537 |
| (0.1, −0.167, −0.333) | 1.5491 | 1.7769 | 1.7791 | 8.4800 | 8.4843 | 9.0057 |
| (0.1, −0.083, 0) | 1.5350 | 1.7775 | 1.7788 | 8.2766 | 8.2836 | 8.7486 |
| (0.2, 0.167, 0.5) | 1.5378 | 1.7743 | 1.7787 | 8.5385 | 8.5411 | 9.2822 |
| (0.1, −0.333, 0.333) | 1.5812 | 1.7769 | 1.7785 | 8.4950 | 8.5044 | 9.2722 |
| (0.2, 0.167, 0.333) | 1.5368 | 1.7737 | 1.7779 | 8.5464 | 8.5482 | 9.3323 |
| (0.1, 0.333, −0.167) | 1.5595 | 1.7730 | 1.7777 | 8.4725 | 8.4748 | 9.0395 |
| (0.1, −0.333, 0.5) | 1.5822 | 1.7760 | 1.7776 | 8.5142 | 8.5224 | 9.3664 |
| (0.2, 0.333, 0.333) | 1.5654 | 1.7705 | 1.7762 | 8.5410 | 8.5439 | 9.3987 |
| (0.1, 0.333, 0) | 1.5641 | 1.7712 | 1.7758 | 8.4765 | 8.4805 | 9.0329 |
| (0.1, 0.5, −0.333) | 1.5829 | 1.7738 | 1.7758 | 8.5112 | 8.5159 | 9.3317 |
| (0, 0.5, 0) | 1.5704 | 1.7755 | 1.7755 | 8.4894 | 8.4894 | 9.1689 |
| (0.1, −0.167, 0) | 1.5472 | 1.7731 | 1.7752 | 8.3326 | 8.3415 | 8.7836 |
| (0.1, −0.167, −0.167) | 1.5489 | 1.7730 | 1.7752 | 8.3818 | 8.3869 | 8.8249 |
| (0.2, 0.333, 0.5) | 1.5637 | 1.7690 | 1.7750 | 8.5395 | 8.5428 | 9.3615 |
| (0.1, 0.5, 0.167) | 1.5876 | 1.7726 | 1.7748 | 8.4965 | 8.5039 | 9.3016 |
| (0.1, −0.333, 0.167) | 1.5796 | 1.7709 | 1.7726 | 8.4650 | 8.4758 | 9.0750 |
| (0.15, 0.083, −0.083) | 1.5347 | 1.7700 | 1.7719 | 8.3712 | 8.3754 | 8.8068 |
| (0.1, −0.333, −0.333) | 1.5814 | 1.7692 | 1.7708 | 8.5097 | 8.5168 | 9.2527 |
| (0.2, 0, 0.5) | 1.5389 | 1.7687 | 1.7706 | 8.5413 | 8.5428 | 9.2611 |
| (0.2, 0.167, −0.333) | 1.5410 | 1.7666 | 1.7706 | 8.5064 | 8.5088 | 9.1048 |
| (0.15, 0, −0.083) | 1.5328 | 1.7701 | 1.7706 | 8.3489 | 8.3548 | 8.7892 |
| (0.15, 0, 0) | 1.5313 | 1.7699 | 1.7703 | 8.3613 | 8.3689 | 8.7913 |
| (0.2, 0.167, 0.167) | 1.5388 | 1.7655 | 1.7693 | 8.5276 | 8.5294 | 9.1533 |
| (0.2, 0, 0.333) | 1.5378 | 1.7669 | 1.7685 | 8.5436 | 8.5473 | 9.2612 |
| (0.15, −0.083, 0) | 1.5403 | 1.7664 | 1.7675 | 8.3683 | 8.3780 | 8.8028 |
| (0.1, 0.5, −0.167) | 1.5820 | 1.7652 | 1.7672 | 8.5037 | 8.5090 | 9.2391 |
| (0.2, 0.333, 0.167) | 1.5689 | 1.7617 | 1.7672 | 8.5323 | 8.5361 | 9.3602 |
| (0.1, 0.5, 0) | 1.5844 | 1.7647 | 1.7667 | 8.4963 | 8.5031 | 9.2138 |
| (0.2, 0, −0.333) | 1.5398 | 1.7647 | 1.7660 | 8.4972 | 8.4994 | 9.0425 |
| (0.1, −0.333, 0) | 1.5789 | 1.7640 | 1.7659 | 8.4549 | 8.4641 | 8.9929 |
| (0.1, −0.333, −0.167) | 1.5796 | 1.7632 | 1.7651 | 8.4811 | 8.4878 | 9.0602 |
| (0.2, 0.333, −0.333) | 1.5659 | 1.7588 | 1.7649 | 8.5276 | 8.5323 | 9.2755 |
| (0.2, 0, 0.167) | 1.5373 | 1.7613 | 1.7623 | 8.5065 | 8.5140 | 9.0393 |
| (0.2, 0.167, −0.167) | 1.5430 | 1.7581 | 1.7618 | 8.4792 | 8.4826 | 8.9830 |
| (0.2, 0.167, 0) | 1.5418 | 1.7577 | 1.7612 | 8.4928 | 8.4970 | 8.9963 |
| (0.2, 0.5, 0.333) | 1.6028 | 1.7566 | 1.7606 | 8.5317 | 8.5394 | 9.4092 |
| (0.2, 0, −0.167) | 1.5392 | 1.7590 | 1.7596 | 8.4453 | 8.4513 | 8.9040 |
| (0.2, 0, 0) | 1.5379 | 1.7573 | 1.7579 | 8.4526 | 8.4616 | 8.8975 |
| (0.2, 0.5, 0.5) | 1.6016 | 1.7536 | 1.7577 | 8.5385 | 8.5466 | 9.3930 |
| (0.2, 0.333, 0) | 1.5713 | 1.7515 | 1.7571 | 8.5216 | 8.5270 | 9.2342 |
| (0.2, 0.333, −0.167) | 1.5700 | 1.7499 | 1.7559 | 8.5183 | 8.5241 | 9.2012 |
| (0.2, −0.167, 0.333) | 1.5764 | 1.7528 | 1.7539 | 8.5343 | 8.5442 | 9.2958 |
| (0.2, −0.167, 0.5) | 1.5771 | 1.7524 | 1.7537 | 8.5423 | 8.5506 | 9.3124 |
| (0.3, 0.167, 0.333) | 1.5513 | 1.7499 | 1.7537 | 8.5701 | 8.5751 | 9.3519 |
| (0.2, 0.5, 0.167) | 1.6048 | 1.7497 | 1.7536 | 8.5215 | 8.5302 | 9.4041 |
| (0.3, 0.167, 0.5) | 1.5534 | 1.7485 | 1.7520 | 8.5634 | 8.5664 | 9.3315 |
| (0.2, −0.167, 0.167) | 1.5745 | 1.7497 | 1.7509 | 8.4991 | 8.5117 | 9.1024 |
| (0.2, −0.167, −0.333) | 1.5764 | 1.7493 | 1.7508 | 8.5155 | 8.5233 | 9.1462 |
| (0.3, 0.333, 0.333) | 1.5717 | 1.7433 | 1.7490 | 8.5673 | 8.5695 | 9.4271 |
| (0.2, 0.5, −0.333) | 1.6028 | 1.7439 | 1.7481 | 8.5353 | 8.5445 | 9.3628 |
| (0.2, −0.167, 0) | 1.5737 | 1.7462 | 1.7476 | 8.4645 | 8.4774 | 8.9736 |
| (0.2, −0.167, −0.167) | 1.5746 | 1.7460 | 1.7475 | 8.4729 | 8.4827 | 8.9911 |
| (0.3, 0.167, 0.167) | 1.5513 | 1.7426 | 1.7459 | 8.5644 | 8.5686 | 9.3487 |
| (0.3, 0.333, 0.5) | 1.5747 | 1.7398 | 1.7457 | 8.5650 | 8.5672 | 9.4031 |
| (0.2, −0.333, 0.333) | 1.6130 | 1.7448 | 1.7456 | 8.5286 | 8.5402 | 9.3601 |
| (0.3, 0, 0.5) | 1.5608 | 1.7426 | 1.7442 | 8.5642 | 8.5662 | 9.2917 |
| (0.2, 0.5, 0) | 1.6058 | 1.7402 | 1.7441 | 8.5185 | 8.5283 | 9.3467 |
| (0.3, 0, 0.333) | 1.5596 | 1.7418 | 1.7436 | 8.5706 | 8.5740 | 9.3041 |
| (0.3, 0.167, −0.333) | 1.5559 | 1.7399 | 1.7427 | 8.5501 | 8.5513 | 9.2924 |
| (0.2, −0.333, 0.167) | 1.6118 | 1.7415 | 1.7426 | 8.5082 | 8.5209 | 9.2945 |
| (0.2, −0.333, 0.5) | 1.6143 | 1.7413 | 1.7421 | 8.5399 | 8.5512 | 9.3549 |
| (0.3, 0.333, 0.167) | 1.5732 | 1.7367 | 1.7420 | 8.5617 | 8.5636 | 9.4328 |
| (0.2, 0.5, −0.167) | 1.6049 | 1.7373 | 1.7414 | 8.5256 | 8.5354 | 9.3286 |
| (0.3, 0, −0.333) | 1.5615 | 1.7367 | 1.7378 | 8.5444 | 8.5482 | 9.2622 |
| (0.3, 0, 0.167) | 1.5594 | 1.7355 | 1.7369 | 8.5594 | 8.5643 | 9.3003 |
| (0.3, 0.167, 0) | 1.5538 | 1.7338 | 1.7365 | 8.5521 | 8.5550 | 9.3008 |
| (0.2, −0.333, 0) | 1.6119 | 1.7349 | 1.7362 | 8.4983 | 8.5111 | 9.1980 |
| (0.2, −0.333, −0.333) | 1.6146 | 1.7347 | 1.7359 | 8.5316 | 8.5429 | 9.3206 |
| (0.3, 0.333, −0.333) | 1.5792 | 1.7296 | 1.7354 | 8.5562 | 8.5604 | 9.3751 |
| (0.3, 0.167, −0.167) | 1.5563 | 1.7325 | 1.7349 | 8.5440 | 8.5467 | 9.2647 |
| (0.2, −0.333, −0.167) | 1.6134 | 1.7317 | 1.7330 | 8.5106 | 8.5222 | 9.2190 |
| (0.3, 0.333, 0) | 1.5779 | 1.7265 | 1.7317 | 8.5538 | 8.5568 | 9.4094 |
| (0.3, 0, −0.167) | 1.5613 | 1.7300 | 1.7310 | 8.5323 | 8.5389 | 9.2214 |
| (0.3, 0.5, 0.333) | 1.6096 | 1.7258 | 1.7309 | 8.5605 | 8.5667 | 9.4301 |
| (0.3, 0, 0) | 1.5602 | 1.7295 | 1.7306 | 8.5407 | 8.5476 | 9.2497 |
| (0.3, 0.333, −0.167) | 1.5808 | 1.7229 | 1.7283 | 8.5508 | 8.5555 | 9.3733 |
| (0.3, 0.5, 0.5) | 1.6125 | 1.7213 | 1.7268 | 8.5625 | 8.5706 | 9.4265 |
| (0.3, 0.5, 0.167) | 1.6112 | 1.7217 | 1.7264 | 8.5512 | 8.5577 | 9.4344 |
| (0.4, 0.167, 0.333) | 1.5759 | 1.7236 | 1.7262 | 8.5763 | 8.5836 | 9.3814 |
| (0.3, −0.167, 0.333) | 1.6000 | 1.7221 | 1.7230 | 8.5638 | 8.5725 | 9.3056 |
| (0.3, −0.167, 0.5) | 1.6010 | 1.7220 | 1.7230 | 8.5625 | 8.5714 | 9.3001 |
| (0.4, 0.167, 0.5) | 1.5798 | 1.7206 | 1.7226 | 8.5721 | 8.5765 | 9.3720 |

BoltzTraP2 returned 1.8013 eV for the valence band's top and 8.1614 eV for the conduction band's bottom. Their difference is a gap of 6.360 eV, against 6.288 eV in the run that relaxed the cell, which had rVV10 and other settings, and no spin–orbit coupling. The gap is left as it is, with no hybrid's correction.

A series can swing between its points, so 40 further k-points beside the edges were calculated and kept out of the fit:

| k | V1 calculated | V1 fitted | C1 calculated | C1 fitted |
| --- | --- | --- | --- | --- |
| (0.007, −0.005, 0.007) | 1.7893 | 1.7893 | 8.1621 | 8.1623 |
| (0.005, 0.026, −0.019) | 1.7895 | 1.7894 | 8.1648 | 8.1650 |
| (−0.019, 0.016, 0.047) | 1.7892 | 1.7891 | 8.1719 | 8.1718 |
| (−0.035, 0.068, −0.038) | 1.7882 | 1.7882 | 8.1968 | 8.1968 |
| (0.007, −0.005, 0.174) | 1.7919 | 1.7919 | 8.2658 | 8.2659 |
| (0.005, 0.026, 0.148) | 1.7911 | 1.7911 | 8.2461 | 8.2461 |
| (−0.019, 0.016, 0.214) | 1.7923 | 1.7923 | 8.3037 | 8.3037 |
| (−0.035, 0.068, 0.129) | 1.7887 | 1.7887 | 8.2425 | 8.2423 |
| (0.007, −0.005, 0.341) | 1.7962 | 1.7963 | 8.4434 | 8.4434 |
| (0.005, 0.026, 0.315) | 1.7955 | 1.7955 | 8.4265 | 8.4262 |
| (−0.019, 0.016, 0.38) | 1.7965 | 1.7965 | 8.4672 | 8.4670 |
| (−0.035, 0.068, 0.295) | 1.7928 | 1.7926 | 8.4098 | 8.4088 |
| (0.007, −0.005, −0.493) | 1.7980 | 1.7979 | 8.5035 | 8.5036 |
| (0.005, 0.026, 0.481) | 1.7983 | 1.7981 | 8.5033 | 8.5035 |
| (−0.019, 0.016, −0.453) | 1.7976 | 1.7975 | 8.4999 | 8.5004 |
| (−0.035, 0.068, 0.462) | 1.7962 | 1.7960 | 8.5022 | 8.5024 |
| (0.007, 0.162, 0.007) | 1.7874 | 1.7873 | 8.2667 | 8.2667 |
| (0.005, 0.193, −0.019) | 1.7866 | 1.7865 | 8.2981 | 8.2983 |
| (−0.019, 0.183, 0.047) | 1.7857 | 1.7856 | 8.2997 | 8.2996 |
| (−0.035, 0.235, −0.038) | 1.7828 | 1.7828 | 8.3493 | 8.3494 |
| (0.007, 0.162, −0.493) | 1.8000 | 1.8000 | 8.5011 | 8.5011 |
| (0.005, 0.193, 0.481) | 1.7998 | 1.7998 | 8.5037 | 8.5037 |
| (−0.019, 0.183, −0.453) | 1.7979 | 1.7979 | 8.4965 | 8.4965 |
| (−0.035, 0.235, 0.462) | 1.7941 | 1.7941 | 8.5063 | 8.5067 |
| (0.007, 0.162, −0.326) | 1.7974 | 1.7974 | 8.4341 | 8.4340 |
| (0.005, 0.193, −0.352) | 1.7980 | 1.7980 | 8.4564 | 8.4564 |
| (−0.019, 0.183, −0.286) | 1.7946 | 1.7946 | 8.4213 | 8.4208 |
| (−0.035, 0.235, −0.371) | 1.7945 | 1.7944 | 8.4789 | 8.4789 |
| (0.007, 0.329, −0.493) | 1.7984 | 1.7984 | 8.5007 | 8.5007 |
| (0.005, 0.359, 0.481) | 1.7973 | 1.7972 | 8.5022 | 8.5021 |
| (−0.019, 0.349, −0.453) | 1.7953 | 1.7953 | 8.4980 | 8.4982 |
| (−0.035, 0.401, 0.462) | 1.7914 | 1.7914 | 8.5041 | 8.5042 |
| (0.107, −0.005, 0.007) | 1.7791 | 1.7792 | 8.2761 | 8.2762 |
| (0.105, 0.026, −0.019) | 1.7799 | 1.7799 | 8.2706 | 8.2706 |
| (0.081, 0.016, 0.047) | 1.7840 | 1.7840 | 8.2504 | 8.2504 |
| (0.065, 0.068, −0.038) | 1.7860 | 1.7860 | 8.2222 | 8.2220 |
| (0.107, −0.005, −0.159) | 1.7809 | 1.7809 | 8.3008 | 8.3009 |
| (0.105, 0.026, −0.185) | 1.7827 | 1.7827 | 8.3155 | 8.3153 |
| (0.081, 0.016, −0.12) | 1.7847 | 1.7847 | 8.2450 | 8.2449 |
| (0.065, 0.068, −0.205) | 1.7899 | 1.7897 | 8.3010 | 8.3015 |

Over all the bands, weighted by how near each level is to its edge, the root mean square miss is 0.1 meV. The series overshoots the calculated edges by 2 meV at most.

### Valleys and band edges

A valley is a minimum of a band's distance from the gap. Minima with a barrier of under 15 meV between them count as one valley, which is placed at a point of symmetry if it holds one, and its depth is that of its lowest point. These lie within 0.3 eV of their edge. Copies are those that symmetry makes, less any that are joined in that way, and more copies or bands hold more carriers at the same energy. Each band here holds one electron to a cell, since the two spins are counted apart.

| Carriers | k | Depth (eV) | Copies | Bands |
| --- | --- | --- | --- | --- |
| holes | (0, 0, 0.5) | 0.000 | 1 | 2 |
| holes | (0.5, 0.5, 0.5) | 0.160 | 1 | 2 |
| electrons | (0, 0, 0) | 0.000 | 1 | 2 |

The highest valence band is 0.12 eV wide among the calculated points, and the lowest conduction band 0.42 eV.

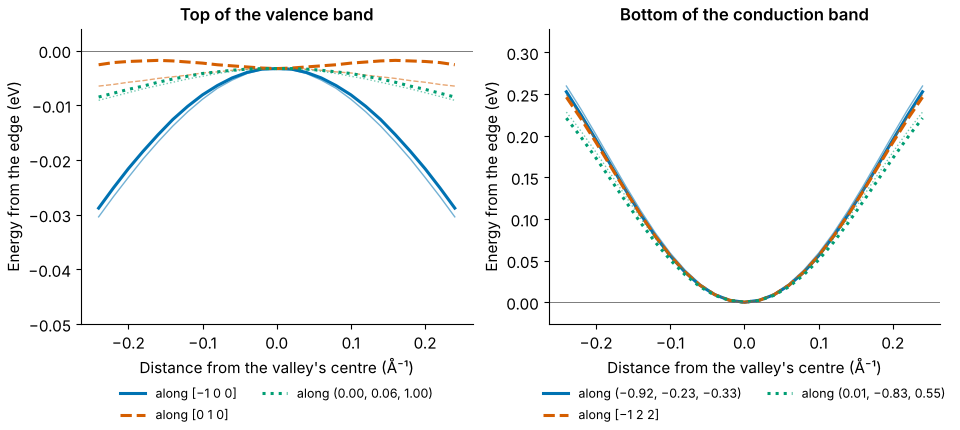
The interpolated bands of Er3Al4O4F13 (F2) near each edge, in r²SCAN with spin–orbit coupling, along the three principal axes of that side's conductivity. Thick lines are the band at the edge, and thin ones any of the next three that come into view. The two panels have their own scales.

The band at the holes' edge, in eV from that edge, through k = (0, 0, 0.5):

| Distance (Å⁻¹) | Along [−1 0 0] | Along [0 1 0] | Along (0.00, 0.06, 1.00) |
| --- | --- | --- | --- |
| −0.24 | −0.0288 | −0.0026 | −0.0085 |
| −0.22 | −0.0251 | −0.0022 | −0.0078 |
| −0.20 | −0.0216 | −0.0020 | −0.0071 |
| −0.18 | −0.0184 | −0.0019 | −0.0065 |
| −0.16 | −0.0154 | −0.0018 | −0.0058 |
| −0.14 | −0.0126 | −0.0019 | −0.0052 |
| −0.12 | −0.0102 | −0.0021 | −0.0047 |
| −0.10 | −0.0081 | −0.0023 | −0.0042 |
| −0.08 | −0.0064 | −0.0026 | −0.0039 |
| −0.06 | −0.0050 | −0.0028 | −0.0036 |
| −0.04 | −0.0040 | −0.0030 | −0.0034 |
| −0.02 | −0.0034 | −0.0032 | −0.0033 |
| 0.00 | −0.0033 | −0.0033 | −0.0033 |
| 0.02 | −0.0034 | −0.0032 | −0.0033 |
| 0.04 | −0.0040 | −0.0030 | −0.0034 |
| 0.06 | −0.0050 | −0.0028 | −0.0036 |
| 0.08 | −0.0064 | −0.0026 | −0.0039 |
| 0.10 | −0.0081 | −0.0023 | −0.0042 |
| 0.12 | −0.0102 | −0.0021 | −0.0047 |
| 0.14 | −0.0126 | −0.0019 | −0.0052 |
| 0.16 | −0.0154 | −0.0018 | −0.0058 |
| 0.18 | −0.0184 | −0.0019 | −0.0065 |
| 0.20 | −0.0216 | −0.0020 | −0.0071 |
| 0.22 | −0.0251 | −0.0022 | −0.0078 |
| 0.24 | −0.0288 | −0.0026 | −0.0085 |

Its rise is its mean move away from the gap at ±0.04 Å⁻¹, and a parabola has m/mₑ = 3.81 eV Å² × k² over that rise. These masses are the fitted series' at this one point, and the next section's average over all the warm carriers.

| Along | Rise (meV) | Mass (mₑ) |
| --- | --- | --- |
| [−1 0 0] | 0.70 | 8.7 |
| [0 1 0] | −0.30 | bends towards the gap |
| (0.00, 0.06, 1.00) | 0.10 | flat |

The band at the electrons' edge, in eV from that edge, through k = (0, 0, 0):

| Distance (Å⁻¹) | Along (−0.92, −0.23, −0.33) | Along [−1 2 2] | Along (0.01, −0.83, 0.55) |
| --- | --- | --- | --- |
| −0.24 | 0.2528 | 0.2463 | 0.2212 |
| −0.22 | 0.2247 | 0.2200 | 0.1980 |
| −0.20 | 0.1950 | 0.1918 | 0.1731 |
| −0.18 | 0.1646 | 0.1626 | 0.1471 |
| −0.16 | 0.1345 | 0.1333 | 0.1210 |
| −0.14 | 0.1057 | 0.1051 | 0.0956 |
| −0.12 | 0.0793 | 0.0790 | 0.0719 |
| −0.10 | 0.0558 | 0.0558 | 0.0508 |
| −0.08 | 0.0360 | 0.0362 | 0.0329 |
| −0.06 | 0.0203 | 0.0205 | 0.0186 |
| −0.04 | 0.0090 | 0.0091 | 0.0083 |
| −0.02 | 0.0023 | 0.0023 | 0.0021 |
| 0.00 | 0.0000 | 0.0000 | 0.0000 |
| 0.02 | 0.0023 | 0.0023 | 0.0021 |
| 0.04 | 0.0090 | 0.0091 | 0.0083 |
| 0.06 | 0.0203 | 0.0205 | 0.0186 |
| 0.08 | 0.0360 | 0.0362 | 0.0329 |
| 0.10 | 0.0558 | 0.0558 | 0.0508 |
| 0.12 | 0.0793 | 0.0790 | 0.0719 |
| 0.14 | 0.1057 | 0.1051 | 0.0956 |
| 0.16 | 0.1345 | 0.1333 | 0.1210 |
| 0.18 | 0.1646 | 0.1626 | 0.1471 |
| 0.20 | 0.1950 | 0.1918 | 0.1731 |
| 0.22 | 0.2247 | 0.2200 | 0.1980 |
| 0.24 | 0.2528 | 0.2463 | 0.2212 |

Its rises and masses are found in the same way.

| Along | Rise (meV) | Mass (mₑ) |
| --- | --- | --- |
| (−0.92, −0.23, −0.33) | 9.00 | 0.68 |
| [−1 2 2] | 9.10 | 0.67 |
| (0.01, −0.83, 0.55) | 8.30 | 0.73 |

### Effective masses

The mass that counts for conduction averages over every valley and band that the carriers occupy. With one time τ between collisions, σ = ne²τ/m, so the calculated σ/τ and n give the tensor 1/m without any knowledge of τ.

For holes at 300 K, BoltzTraP2 returned these densities and conductivities, with σ/τ in 10¹⁶ S/(m s):

| Fermi level into the band (eV) | Holes per cm³ | xx | xy | xz | yy | yz | zz |
| --- | --- | --- | --- | --- | --- | --- | --- |
| −0.300 | 1.43×10¹⁶ | 0.0041 | −0.0001 | 0.0000 | 0.0005 | 0.0000 | 0.0004 |
| −0.280 | 3.10×10¹⁶ | 0.0088 | −0.0002 | 0.0000 | 0.0012 | 0.0000 | 0.0008 |
| −0.260 | 6.72×10¹⁶ | 0.0191 | −0.0005 | 0.0000 | 0.0026 | 0.0000 | 0.0018 |
| −0.240 | 1.46×10¹⁷ | 0.0414 | −0.0010 | 0.0000 | 0.0055 | −0.0001 | 0.0038 |
| −0.220 | 3.16×10¹⁷ | 0.0896 | −0.0022 | 0.0000 | 0.0120 | −0.0002 | 0.0083 |
| −0.200 | 6.84×10¹⁷ | 0.1943 | −0.0049 | 0.0000 | 0.0260 | −0.0005 | 0.0180 |
| −0.180 | 1.48×10¹⁸ | 0.4209 | −0.0105 | 0.0001 | 0.0563 | −0.0011 | 0.0389 |
| −0.160 | 3.21×10¹⁸ | 0.9118 | −0.0228 | 0.0002 | 0.1220 | −0.0023 | 0.0843 |
| −0.140 | 6.95×10¹⁸ | 1.9738 | −0.0493 | 0.0003 | 0.2641 | −0.0050 | 0.1823 |
| −0.120 | 1.50×10¹⁹ | 4.2654 | −0.1063 | 0.0007 | 0.5708 | −0.0109 | 0.3934 |
| −0.100 | 3.24×10¹⁹ | 9.1853 | −0.2279 | 0.0011 | 1.2299 | −0.0232 | 0.8444 |
| −0.080 | 6.95×10¹⁹ | 19.6321 | −0.4822 | 0.0009 | 2.6317 | −0.0486 | 1.7928 |

Between those rows, the 1.0×10¹⁷ holes per cm³ of a net doping of 10¹⁷ have this σ/τ, in the same unit:

```
    0.028403    -0.000711     0.000005
   -0.000711     0.003800    -0.000073
    0.000005    -0.000073     0.002626
```

Dividing by ne²/mₑ = 0.2818, also in that unit, gives 1/m in 1/mₑ:

```
    0.10079    -0.00252     0.00002
   -0.00252     0.01348    -0.00026
    0.00002    -0.00026     0.00932
```

Its principal masses are 9.9 along [1 0 0], over 30 along [0 1 0] and over 30 along (0.00, 0.06, 1.00). The conductivity mass of grains side by side is their harmonic mean, 24.3 mₑ. The Fermi level lies 0.250 eV from the edge, inside the gap, where one parabolic band of free electrons would hold 1.60×10¹⁵ per cm³. The density-of-states mass is therefore (1.00×10¹⁷/1.60×10¹⁵)^(2/3) = 15.7 mₑ.

With four different tenths of the k-points left out of the fit, though never the two at the edges, the conductivity mass is 24.27, 24.28, 24.27 and 24.28. Its largest change, 0.0073 mₑ, is taken as the error from the sampling.

For electrons at 300 K, BoltzTraP2 returned these densities and conductivities, with σ/τ in 10¹⁶ S/(m s):

| Fermi level into the band (eV) | Electrons per cm³ | xx | xy | xz | yy | yz | zz |
| --- | --- | --- | --- | --- | --- | --- | --- |
| −0.180 | 1.38×10¹⁶ | 0.0543 | 0.0002 | 0.0003 | 0.0506 | 0.0020 | 0.0522 |
| −0.160 | 2.99×10¹⁶ | 0.1176 | 0.0005 | 0.0006 | 0.1095 | 0.0044 | 0.1132 |
| −0.140 | 6.47×10¹⁶ | 0.2547 | 0.0011 | 0.0014 | 0.2372 | 0.0095 | 0.2451 |
| −0.120 | 1.40×10¹⁷ | 0.5512 | 0.0025 | 0.0030 | 0.5132 | 0.0206 | 0.5304 |
| −0.100 | 3.02×10¹⁷ | 1.1900 | 0.0054 | 0.0064 | 1.1080 | 0.0446 | 1.1450 |
| −0.080 | 6.50×10¹⁷ | 2.5575 | 0.0115 | 0.0138 | 2.3810 | 0.0959 | 2.4608 |
| −0.060 | 1.39×10¹⁸ | 5.4446 | 0.0246 | 0.0294 | 5.0676 | 0.2043 | 5.2382 |
| −0.040 | 2.90×10¹⁸ | 11.3731 | 0.0517 | 0.0615 | 10.5801 | 0.4281 | 10.9397 |
| −0.020 | 5.88×10¹⁸ | 22.9396 | 0.1056 | 0.1245 | 21.3179 | 0.8684 | 22.0562 |
| 0.000 | 1.13×10¹⁹ | 43.7148 | 0.2063 | 0.2386 | 40.5464 | 1.6720 | 41.9996 |
| +0.020 | 2.02×10¹⁹ | 77.1287 | 0.3802 | 0.4246 | 71.3088 | 2.9996 | 74.0096 |
| +0.040 | 3.33×10¹⁹ | 124.8750 | 0.6587 | 0.6967 | 114.8950 | 4.9755 | 119.6030 |
| +0.060 | 5.11×10¹⁹ | 186.3980 | 1.0800 | 1.0628 | 170.3540 | 7.6683 | 178.0780 |
| +0.080 | 7.37×10¹⁹ | 259.6720 | 1.6905 | 1.5245 | 235.2460 | 11.1075 | 247.2770 |

Between those rows, the 1.0×10¹⁷ electrons per cm³ of a net doping of 10¹⁷ have this σ/τ, in the same unit:

```
    0.3938     0.0018     0.0021
    0.0018     0.3667     0.0147
    0.0021     0.0147     0.3789
```

Dividing by ne²/mₑ = 0.2818, also in that unit, gives 1/m in 1/mₑ:

```
    1.397     0.006     0.008
    0.006     1.301     0.052
    0.008     0.052     1.345
```

Its principal masses are 0.71 along (0.92, 0.23, 0.33), 0.73 along [−1 2 2] and 0.79 along (−0.01, 0.83, −0.55). The conductivity mass of grains side by side is their harmonic mean, 0.742 mₑ. The Fermi level lies 0.129 eV from the edge, inside the gap, where one parabolic band of free electrons would hold 1.72×10¹⁷ per cm³. The density-of-states mass is therefore (1.00×10¹⁷/1.72×10¹⁷)^(2/3) = 0.696 mₑ.

With four different tenths of the k-points left out of the fit, though never the two at the edges, the conductivity mass is 0.7421, 0.7409, 0.7411 and 0.7409. Its largest change, 0.0011 mₑ, is taken as the error from the sampling. BoltzTraP2's four fits and sums, for both carriers, took 20 s on 4 CPUs (Intel Xeon @ 2.80GHz).

Hotter carriers reach further from the edge, where a band is no longer a parabola and other valleys begin:

| Carriers | T (K) | Lightest | Middle | Heaviest | Conductivity mass | Density-of-states mass |
| --- | --- | --- | --- | --- | --- | --- |
| holes | 300 | 9.91 | over 30 | over 30 | 24.3 | 15.7 |
| holes | 600 | 15.7 | over 30 | over 30 | over 30 | 12.1 |
| holes | 900 | 22.4 | over 30 | over 30 | over 30 | 10.2 |
| electrons | 300 | 0.713 | 0.727 | 0.790 | 0.742 | 0.696 |
| electrons | 600 | 0.961 | 1.00 | 1.12 | 1.02 | 0.812 |
| electrons | 900 | 1.67 | 1.80 | 2.09 | 1.84 | 1.08 |

### The undoped crystal

A band holds carriers as N = 2(m kT/2πħ²)^(3/2) levels at its edge would, with m the density-of-states mass above. Heat then excites nᵢ = √(N_c N_v) exp(−E_g/2kT) of each kind. The gap is 6.360 eV, as these bands have it, with no hybrid's correction, which may make nᵢ too high, and is kept at its value for atoms at rest.

| T (K) | N_c (per cm³) | N_v (per cm³) | E_g/2kT | nᵢ (per cm³) | Fermi level above the valence top (eV) |
| --- | --- | --- | --- | --- | --- |
| 300 | 1.46×10¹⁹ | 1.57×10²¹ | 123.01 | 5.71×10⁻³⁴ | 3.241 |
| 600 | 5.19×10¹⁹ | 2.98×10²¹ | 61.51 | 7.64×10⁻⁷ | 3.285 |
| 900 | 1.46×10²⁰ | 4.22×10²¹ | 41.00 | 1220 | 3.310 |

### The Hall effect

With one kind of carrier alone, a Hall measurement gives n/r in place of the carriers' density n. With one time between collisions, the factor r is 1 for a single parabolic band, and departs from it where bands are warped or where light and heavy carriers conduct together. The sums were taken on a mesh of 105×75×63. For each carrier, S is the sum of v²(−∂f/∂E) along an axis, in 1/mₑ, and A is that of the slopes times the band's curvature in the plane of two axes, in 1/mₑ². For a field along axis 3, r₃ = A₁₂/(S₁S₂), and likewise for the others. None is given where the carriers would have to move along an axis with a mass over 3, since they would hop. A time that changes with energy would raise r. The fit and these sums took 16 s on 16 CPUs (AMD EPYC).

For electrons, axes 1, 2 and 3 lie along (−0.91, −0.23, −0.34), [−1 2 2] and (0.01, −0.83, 0.55).

| T (K) | Per cm³ | S₁ | S₂ | S₃ | A₂₃ | A₁₃ | A₁₂ | r₁ | r₂ | r₃ |
| --- | --- | --- | --- | --- | --- | --- | --- | --- | --- | --- |
| 300 | 10¹⁷ | 1.402 | 1.376 | 1.266 | 1.762 | 1.795 | 1.946 | 1.01 | 1.01 | 1.01 |
| 300 | 10¹⁹ | 1.381 | 1.354 | 1.243 | 1.704 | 1.738 | 1.889 | 1.01 | 1.01 | 1.01 |
| 300 | 10²⁰ | 1.204 | 1.167 | 1.046 | 1.258 | 1.296 | 1.440 | 1.03 | 1.03 | 1.02 |
| 600 | 10¹⁷ | 1.039 | 1.000 | 0.8938 | 1.095 | 1.126 | 1.245 | 1.22 | 1.21 | 1.20 |
| 600 | 10¹⁹ | 1.020 | 0.9804 | 0.8742 | 1.060 | 1.091 | 1.208 | 1.24 | 1.22 | 1.21 |
| 600 | 10²⁰ | 0.8650 | 0.8208 | 0.7178 | 0.7983 | 0.8276 | 0.9301 | 1.36 | 1.33 | 1.31 |
| 900 | 10¹⁷ | 0.5947 | 0.5562 | 0.4815 | 0.5322 | 0.5519 | 0.6203 | 1.99 | 1.93 | 1.88 |
| 900 | 10¹⁹ | 0.5859 | 0.5473 | 0.4732 | 0.5201 | 0.5396 | 0.6070 | 2.01 | 1.95 | 1.89 |
| 900 | 10²⁰ | 0.5163 | 0.4773 | 0.4076 | 0.4276 | 0.4455 | 0.5050 | 2.20 | 2.12 | 2.05 |

### Limits

A mass's error bar is its largest change when a tenth of the k-points is left out of the fit. That covers the sampling alone, and not the functional or the model. The 4f electrons are held in the core, so their levels and moments, which may trap or scatter carriers, are left out. No Boltzmann mobility is given for holes. The holes' conductivity mass is over 3 electron masses, so they would go only about an atomic spacing between collisions, and band transport doesn't describe them. No Boltzmann mobility is given for electrons. It would need the static permittivity and the elastic constants of this cell from DFT. Whether the crystal can be doped is a question for its defects.

## Thermoelectric transport in Er3Al4O4F13 (F2)

The bands are VASP's, in r²SCAN, with a Hubbard U where the polymorph has one.

The values are those of state F2-1, which stands for the polymorph. The bands, and any rates of scattering, are those of the calculation of the carriers.

### From the bands alone

The Seebeck coefficient S is the mean entropy that a carrier takes with it, over its charge. It depends on how the time between collisions changes with energy, and not on its size, so with few carriers, all of one kind, the bands nearly settle it. Rigid bands are filled to each doping. Two simple models show how much it hangs on the scattering: one time for all carriers, and a rate in proportion to the density of states, as sound waves give. σ/τ is the conductivity for each second of that one time. A mean S is tr(σS)/tr σ, in which each direction counts by its conductivity, so off-diagonal terms can put it outside the three entries shown. The second model's rate can turn the sign of S, which is that model's doing and no prediction. Where heat excites about as many carriers as the doping gives, electrons and holes cancel in S, which then hangs on the gap and on the ratio of their times.

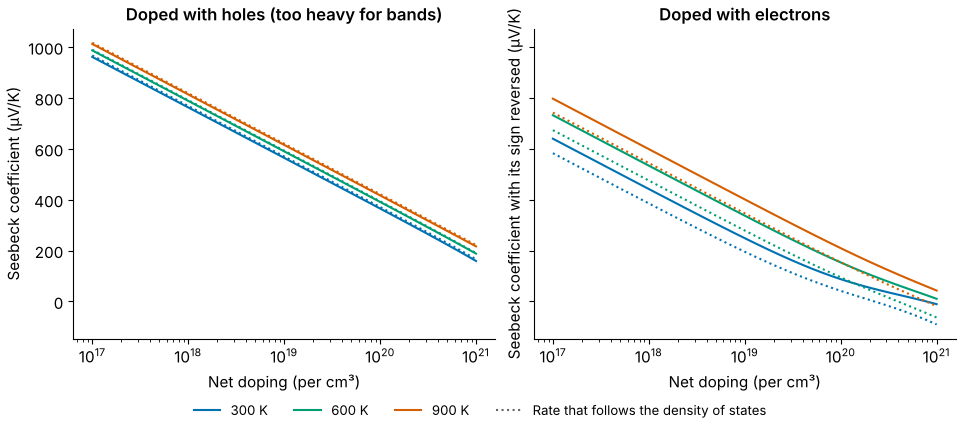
The Seebeck coefficient of Er3Al4O4F13 (F2) from its bands alone, for grains side by side. Solid lines give every carrier the same time between collisions, and dotted ones a rate of scattering in proportion to the density of states. Where the carriers are too heavy for bands, the values are only formal.

With holes, which are too heavy for band transport, so that these are formal values, BoltzTraP2's sums give the following, with S in μV/K:

| T (K) | Net doping per cm³ | Fermi level into the band (eV) | S xx | S yy | S zz | Mean S | Mean S in the second model | σ/τ (S/(m s)) |
| --- | --- | --- | --- | --- | --- | --- | --- | --- |
| 300 | 10¹⁷ | −0.250 | +963 | +985 | +921 | +962 | +967 | 1.16×10¹⁴ |
| 300 | 3×10¹⁷ | −0.221 | +868 | +891 | +826 | +867 | +873 | 3.48×10¹⁴ |
| 300 | 10¹⁸ | −0.190 | +764 | +787 | +722 | +763 | +769 | 1.16×10¹⁵ |
| 300 | 3×10¹⁸ | −0.162 | +669 | +692 | +627 | +668 | +674 | 3.48×10¹⁵ |
| 300 | 10¹⁹ | −0.131 | +566 | +588 | +524 | +565 | +570 | 1.16×10¹⁶ |
| 300 | 3×10¹⁹ | −0.102 | +471 | +494 | +429 | +470 | +476 | 3.47×10¹⁶ |
| 300 | 10²⁰ | −0.070 | +366 | +390 | +324 | +365 | +371 | 1.15×10¹⁷ |
| 300 | 3×10²⁰ | −0.040 | +270 | +294 | +228 | +269 | +275 | 3.39×10¹⁷ |
| 300 | 10²¹ | −0.003 | +158 | +188 | +117 | +159 | +166 | 1.05×10¹⁸ |
| 600 | 10¹⁷ | −0.533 | +979 | +1045 | +952 | +987 | +990 | 7.54×10¹³ |
| 600 | 3×10¹⁷ | −0.476 | +884 | +950 | +858 | +893 | +895 | 2.26×10¹⁴ |
| 600 | 10¹⁸ | −0.414 | +780 | +847 | +754 | +789 | +792 | 7.54×10¹⁴ |
| 600 | 3×10¹⁸ | −0.357 | +686 | +752 | +659 | +694 | +697 | 2.26×10¹⁵ |
| 600 | 10¹⁹ | −0.294 | +582 | +648 | +555 | +590 | +593 | 7.54×10¹⁵ |
| 600 | 3×10¹⁹ | −0.237 | +487 | +554 | +460 | +496 | +498 | 2.26×10¹⁶ |
| 600 | 10²⁰ | −0.175 | +383 | +450 | +356 | +391 | +394 | 7.47×10¹⁶ |
| 600 | 3×10²⁰ | −0.116 | +286 | +355 | +260 | +296 | +298 | 2.20×10¹⁷ |
| 600 | 10²¹ | −0.047 | +177 | +252 | +151 | +188 | +190 | 6.81×10¹⁷ |
| 900 | 10¹⁷ | −0.826 | +999 | +1067 | +985 | +1013 | +1017 | 5.58×10¹³ |
| 900 | 3×10¹⁷ | −0.741 | +905 | +973 | +891 | +918 | +923 | 1.67×10¹⁴ |
| 900 | 10¹⁸ | −0.647 | +801 | +869 | +787 | +814 | +819 | 5.58×10¹⁴ |
| 900 | 3×10¹⁸ | −0.562 | +706 | +774 | +692 | +719 | +724 | 1.67×10¹⁵ |
| 900 | 10¹⁹ | −0.469 | +603 | +670 | +588 | +616 | +621 | 5.57×10¹⁵ |
| 900 | 3×10¹⁹ | −0.383 | +508 | +576 | +494 | +521 | +526 | 1.67×10¹⁶ |
| 900 | 10²⁰ | −0.289 | +404 | +472 | +390 | +417 | +422 | 5.53×10¹⁶ |
| 900 | 3×10²⁰ | −0.202 | +308 | +377 | +295 | +322 | +327 | 1.63×10¹⁷ |
| 900 | 10²¹ | −0.101 | +202 | +272 | +190 | +217 | +222 | 5.11×10¹⁷ |

With four different tenths of the k-points left out of the fit, the mean S at 300 K and 10¹⁹ holes per cm³ is +564.6, +564.7, +564.6 and +564.7.

With electrons, BoltzTraP2's sums give the following, with S in μV/K:

| T (K) | Net doping per cm³ | Fermi level into the band (eV) | S xx | S yy | S zz | Mean S | Mean S in the second model | σ/τ (S/(m s)) |
| --- | --- | --- | --- | --- | --- | --- | --- | --- |
| 300 | 10¹⁷ | −0.129 | −641 | −638 | −640 | −640 | −583 | 3.80×10¹⁵ |
| 300 | 3×10¹⁷ | −0.100 | −547 | −544 | −546 | −545 | −489 | 1.14×10¹⁶ |
| 300 | 10¹⁸ | −0.069 | −443 | −440 | −442 | −442 | −386 | 3.79×10¹⁶ |
| 300 | 3×10¹⁸ | −0.039 | −350 | −347 | −349 | −349 | −293 | 1.13×10¹⁷ |
| 300 | 10¹⁹ | −0.004 | −250 | −247 | −249 | −249 | −195 | 3.74×10¹⁷ |
| 300 | 3×10¹⁹ | +0.036 | −166 | −162 | −164 | −164 | −115 | 1.08×10¹⁸ |
| 300 | 10²⁰ | +0.099 | −90 | −84 | −88 | −88 | −42 | 3.21×10¹⁸ |
| 300 | 3×10²⁰ | +0.187 | −44 | −30 | −38 | −37 | +15 | 6.77×10¹⁸ |
| 300 | 10²¹ | +0.285 | −11 | +40 | +18 | +11 | +90 | 8.49×10¹⁸ |
| 600 | 10¹⁷ | −0.323 | −738 | −726 | −732 | −732 | −674 | 2.75×10¹⁵ |
| 600 | 3×10¹⁷ | −0.266 | −643 | −631 | −637 | −638 | −579 | 8.26×10¹⁵ |
| 600 | 10¹⁸ | −0.204 | −540 | −528 | −534 | −534 | −475 | 2.75×10¹⁶ |
| 600 | 3×10¹⁸ | −0.147 | −445 | −434 | −440 | −440 | −381 | 8.22×10¹⁶ |
| 600 | 10¹⁹ | −0.082 | −343 | −331 | −337 | −337 | −279 | 2.70×10¹⁷ |
| 600 | 3×10¹⁹ | −0.020 | −252 | −239 | −246 | −246 | −188 | 7.78×10¹⁷ |
| 600 | 10²⁰ | +0.057 | −161 | −145 | −153 | −153 | −95 | 2.26×10¹⁸ |
| 600 | 3×10²⁰ | +0.142 | −91 | −68 | −79 | −80 | −18 | 4.78×10¹⁸ |
| 600 | 10²¹ | +0.243 | −29 | +12 | −5 | −10 | +63 | 6.96×10¹⁸ |
| 900 | 10¹⁷ | −0.565 | −806 | −788 | −796 | −797 | −743 | 1.53×10¹⁵ |
| 900 | 3×10¹⁷ | −0.480 | −711 | −694 | −701 | −703 | −648 | 4.60×10¹⁵ |
| 900 | 10¹⁸ | −0.387 | −608 | −590 | −598 | −599 | −544 | 1.53×10¹⁶ |
| 900 | 3×10¹⁸ | −0.301 | −513 | −495 | −503 | −505 | −450 | 4.58×10¹⁶ |
| 900 | 10¹⁹ | −0.207 | −410 | −392 | −400 | −401 | −347 | 1.51×10¹⁷ |
| 900 | 3×10¹⁹ | −0.120 | −317 | −299 | −307 | −308 | −253 | 4.39×10¹⁷ |
| 900 | 10²⁰ | −0.020 | −219 | −199 | −208 | −210 | −154 | 1.32×10¹⁸ |
| 900 | 3×10²⁰ | +0.078 | −137 | −114 | −124 | −126 | −69 | 3.05×10¹⁸ |
| 900 | 10²¹ | +0.199 | −57 | −27 | −38 | −43 | +18 | 5.37×10¹⁸ |

With four different tenths of the k-points left out of the fit, the mean S at 300 K and 10¹⁹ electrons per cm³ is −248.8, −248.5, −248.5 and −248.5.

### Limits

The error bar on a Seebeck coefficient from the bands alone is its largest change when a tenth of the k-points is left out of the fit. That covers the sampling alone, and not the functional or the model. The 4f electrons are held in the core, so their levels and moments, which may trap or scatter carriers, are left out. No power factor is given for holes. The holes' conductivity mass is over 3 electron masses, so they would go only about an atomic spacing between collisions, and band transport doesn't describe them. No power factor is given for electrons. It would need the static permittivity and the elastic constants of this cell from DFT. The holes are so heavy that they may hop, and the Seebeck coefficient of a band then doesn't apply. The bands are taken as rigid, and as they are at 0 K. Whether the crystal can be doped so far, or survives these temperatures, isn't decided here.
